# Simulated properties of MnVFeCl8, polymorph S32

The nominal charges in MnVFeCl8 are Mn +2, V +4, Fe +2 and Cl -1. A structure search gave the polymorphs and their orderings their names. “The learned potential” is the interatomic potential of that search. Our DFT code, like VASP, is a plane-wave DFT code. r²SCAN+EpsX is a hybrid whose share of exact exchange is set by the crystal's calculated ε∞. These logs supplement a report on the compound, whose other calculations supply the inputs that aren't derived here.

S32, an ordered state, as relaxed in r²SCAN+rVV10 with no U, in fractional coordinates:
P1; a 6.164, b 12.782, c 14.156, α 65.1, β 89.7, γ 84.7
Mn 0.144 0.490 0.065
Mn 0.643 0.489 0.926
Mn 0.221 0.990 0.753
Mn 0.720 0.989 0.613
V 0.148 0.491 0.801
V 0.140 0.488 0.557
V 0.225 0.992 0.488
V 0.215 0.989 0.245
Fe 0.643 0.488 0.191
Fe 0.646 0.486 0.435
Fe 0.720 0.991 0.878
Fe 0.722 0.986 0.123
Cl 0.517 0.369 0.355
Cl 0.811 0.606 0.763
Cl 0.475 0.370 0.854
Cl 0.390 0.109 0.824
Cl 0.982 0.370 0.485
Cl 0.022 0.373 0.721
Cl 0.282 0.610 0.881
Cl 0.049 0.871 0.914
Cl 0.484 0.371 0.592
Cl 0.781 0.607 0.017
Cl 0.008 0.370 0.970
Cl 0.845 0.108 0.953
Cl 0.769 0.605 0.265
Cl 0.313 0.608 0.137
Cl 0.271 0.605 0.637
Cl 0.582 0.870 0.797
Cl 0.593 0.872 0.042
Cl 0.885 0.108 0.188
Cl 0.551 0.870 0.542
Cl 0.308 0.605 0.399
Cl 0.057 0.869 0.174
Cl 0.100 0.873 0.409
Cl 0.347 0.106 0.325
Cl 0.973 0.369 0.226
Cl 0.559 0.872 0.280
Cl 0.888 0.106 0.451
Cl 0.085 0.871 0.658
Cl 0.811 0.609 0.499
Cl 0.858 0.110 0.705
Cl 0.360 0.110 0.569
Cl 0.382 0.105 0.087
Cl 0.504 0.368 0.109
Mn has 6 Cl at 2.44–2.62 Å; V has 6 Cl at 2.32–2.45 Å; Fe has 6 Cl at 2.34–2.49 Å.
By those neighbours, the Mn polyhedra share edges with one another and form chains; the V polyhedra share edges with one another and form isolated groups; the Fe polyhedra share edges with one another and form isolated groups. All the bonds between cations and anions together form sheets.

A calculation below may use another cell or other axes, or relax the structure again.

## Magnetism of MnVFeCl8, polymorph S32

These runs look for the magnetic ground state. They fix a Hubbard U, try several fillings of the open shells, and go on to compare spin orders where there are any to compare.

Starting structure, polymorph S32, as r²SCAN+rVV10 relaxed it
atoms  volume (Å³ an atom)
44     22.885

Our DFT code, linear response in r²SCAN+U, polymorph S32, in a first state, with U in = Fe 4.0 eV, Mn 4.0 eV, V 4.0 eV, cell repeated 2×1×1
Crystal: 88 atoms, lattice volume = 2013.880 Å³
V (atom 32 and its equivalents): n₀ = 3.2817, χ₀ = -0.2875 eV⁻¹, χ = -0.1309 eV⁻¹, U = 4.159 eV
V (atom 33 and its equivalents): n₀ = 3.2711, χ₀ = -0.2875 eV⁻¹, χ = -0.1313 eV⁻¹, U = 4.138 eV
V (atom 34 and its equivalents): n₀ = 3.2828, χ₀ = -0.2882 eV⁻¹, χ = -0.1311 eV⁻¹, U = 4.159 eV
V (atom 35 and its equivalents): n₀ = 3.2708, χ₀ = -0.2873 eV⁻¹, χ = -0.1313 eV⁻¹, U = 4.138 eV
Mn (atom 36 and its equivalents): n₀ = 5.2148, χ₀ = -0.0488 eV⁻¹, χ = -0.0430 eV⁻¹, U = 2.735 eV
Mn (atom 37 and its equivalents): n₀ = 5.2150, χ₀ = -0.0492 eV⁻¹, χ = -0.0432 eV⁻¹, U = 2.806 eV
Mn (atom 38 and its equivalents): n₀ = 5.2148, χ₀ = -0.0487 eV⁻¹, χ = -0.0430 eV⁻¹, U = 2.732 eV
Mn (atom 39 and its equivalents): n₀ = 5.2148, χ₀ = -0.0492 eV⁻¹, χ = -0.0432 eV⁻¹, U = 2.806 eV
Fe (atom 40 and its equivalents): n₀ = 5.8395, χ₀ = -0.2476 eV⁻¹, χ = -0.1249 eV⁻¹, U = 3.967 eV
Fe (atom 41 and its equivalents): n₀ = 5.8385, χ₀ = -0.2502 eV⁻¹, χ = -0.1253 eV⁻¹, U = 3.982 eV
Fe (atom 42 and its equivalents): n₀ = 5.8392, χ₀ = -0.2474 eV⁻¹, χ = -0.1249 eV⁻¹, U = 3.967 eV
Fe (atom 43 and its equivalents): n₀ = 5.8389, χ₀ = -0.2502 eV⁻¹, χ = -0.1253 eV⁻¹, U = 3.981 eV

Our DFT code, linear response in r²SCAN+U, polymorph S32, in the lowest state of the search below, with U in = Fe 3.97 eV, Mn 2.77 eV, V 4.15 eV, cell repeated 2×1×1
Crystal: 88 atoms, lattice volume = 2013.880 Å³
V (atom 32 and its equivalents): n₀ = 3.2758, χ₀ = -0.2860 eV⁻¹, χ = -0.1306 eV⁻¹, U = 4.158 eV
V (atom 33 and its equivalents): n₀ = 3.2650, χ₀ = -0.2854 eV⁻¹, χ = -0.1309 eV⁻¹, U = 4.137 eV
V (atom 34 and its equivalents): n₀ = 3.2769, χ₀ = -0.2867 eV⁻¹, χ = -0.1308 eV⁻¹, U = 4.158 eV
V (atom 35 and its equivalents): n₀ = 3.2647, χ₀ = -0.2852 eV⁻¹, χ = -0.1308 eV⁻¹, U = 4.136 eV
Mn (atom 36 and its equivalents): n₀ = 5.2389, χ₀ = -0.0569 eV⁻¹, χ = -0.0488 eV⁻¹, U = 2.891 eV
Mn (atom 37 and its equivalents): n₀ = 5.2388, χ₀ = -0.0575 eV⁻¹, χ = -0.0491 eV⁻¹, U = 2.971 eV
Mn (atom 38 and its equivalents): n₀ = 5.2389, χ₀ = -0.0568 eV⁻¹, χ = -0.0488 eV⁻¹, U = 2.886 eV
Mn (atom 39 and its equivalents): n₀ = 5.2386, χ₀ = -0.0574 eV⁻¹, χ = -0.0491 eV⁻¹, U = 2.972 eV
Fe (atom 40 and its equivalents): n₀ = 5.8404, χ₀ = -0.2480 eV⁻¹, χ = -0.1250 eV⁻¹, U = 3.968 eV
Fe (atom 41 and its equivalents): n₀ = 5.8394, χ₀ = -0.2507 eV⁻¹, χ = -0.1254 eV⁻¹, U = 3.984 eV
Fe (atom 42 and its equivalents): n₀ = 5.8400, χ₀ = -0.2478 eV⁻¹, χ = -0.1249 eV⁻¹, U = 3.968 eV
Fe (atom 43 and its equivalents): n₀ = 5.8397, χ₀ = -0.2506 eV⁻¹, χ = -0.1254 eV⁻¹, U = 3.982 eV

U by element, polymorph S32. The U used comes from the state before the last search, as the mean over that element's sites, and the last column is how far it moves when recalculated in that search's lowest state
element  U used (eV)  from             change (eV)
Fe       3.97         linear response  0.01
Mn       2.77         linear response  0.16
V        4.15         linear response  0.0

Occupation-matrix control in r²SCAN+U, polymorph S32, V with 2 electrons: 12 of 12 starts converged (the shell has 10 high-spin fillings), and the lowest 10 are listed
start               above lowest (eV an ion)  gap (eV)  moments (μB)
↑ xz yz, ↓ none     0.0000                    1.92      Cl |m| 0.00 to 0.20 V |m| 1.79 to 1.80 Mn |m| 4.45 to 4.45 Fe |m| 4.09 to 4.09
↑ z2 yz, ↓ none     0.0000                    1.92      Cl |m| 0.00 to 0.20 V |m| 1.79 to 1.80 Mn |m| 4.45 to 4.45 Fe |m| 4.09 to 4.09
↑ z2 xz, ↓ none     0.0000                    1.92      Cl |m| 0.00 to 0.20 V |m| 1.79 to 1.80 Mn |m| 4.45 to 4.45 Fe |m| 4.09 to 4.09
↑ yz x2-y2, ↓ none  0.0000                    1.92      Cl |m| 0.00 to 0.20 V |m| 1.79 to 1.80 Mn |m| 4.45 to 4.45 Fe |m| 4.09 to 4.09
↑ x2-y2 xy, ↓ none  0.0000                    1.92      Cl |m| 0.00 to 0.20 V |m| 1.79 to 1.80 Mn |m| 4.45 to 4.45 Fe |m| 4.09 to 4.09
↑ z2 x2-y2, ↓ none  0.0000                    1.92      Cl |m| 0.00 to 0.20 V |m| 1.79 to 1.80 Mn |m| 4.45 to 4.45 Fe |m| 4.09 to 4.09
↑ xz xy, ↓ none     0.0739                    1.94      Cl |m| 0.00 to 0.20 V |m| 1.78 to 1.79 Mn |m| 4.44 to 4.45 Fe |m| 4.08 to 4.09
↑ yz xy, ↓ none     0.1732                    1.66      Cl |m| 0.01 to 0.20 V |m| 1.78 to 1.78 Mn |m| 4.45 to 4.45 Fe |m| 4.08 to 4.09
↑ yz, ↓ yz          0.6421                    1.92      Cl |m| 0.00 to 0.20 V |m| 0.00 to 0.01 Mn |m| 4.44 to 4.45 Fe |m| 4.08 to 4.09
↑ xz, ↓ xz          0.6421                    1.92      Cl |m| 0.00 to 0.20 V |m| 0.00 to 0.01 Mn |m| 4.44 to 4.45 Fe |m| 4.08 to 4.09

Occupation-matrix control in r²SCAN+U, polymorph S32, Mn with 5 electrons: 5 of 5 starts converged (the shell has 1 high-spin filling), and the lowest 5 are listed
start                        above lowest (eV an ion)  gap (eV)  moments (μB)
↑ z2 xz yz x2-y2 xy, ↓ none  0.0000                    1.92      Cl |m| 0.00 to 0.20 V |m| 1.79 to 1.80 Mn |m| 4.45 to 4.45 Fe |m| 4.08 to 4.09
↑ xz yz xy, ↓ xz xy          2.3336                    1.87      Cl |m| 0.01 to 0.20 V |m| 1.79 to 1.80 Mn |m| 0.92 to 0.93 Fe |m| 4.08 to 4.09
↑ xz yz x2-y2 xy, ↓ xz       2.3594                    0.99      Cl |m| 0.00 to 0.20 V |m| 1.79 to 1.80 Mn |m| 2.77 to 2.80 Fe |m| 4.07 to 4.09
↑ xz yz x2-y2 xy, ↓ yz       2.3679                    0.98      Cl |m| 0.00 to 0.20 V |m| 1.79 to 1.80 Mn |m| 2.77 to 2.80 Fe |m| 4.07 to 4.09
↑ xz yz xy, ↓ xz yz          3.4384                    1.46      Cl |m| 0.00 to 0.20 V |m| 1.79 to 1.80 Mn |m| 0.94 to 0.95 Fe |m| 4.08 to 4.09

Occupation-matrix control in r²SCAN+U, polymorph S32, Fe with 6 electrons: 9 of 9 starts converged (the shell has 5 high-spin fillings), and the lowest 9 are listed
start                         above lowest (eV an ion)  gap (eV)  moments (μB)
↑ z2 xz yz x2-y2 xy, ↓ x2-y2  0.0000                    1.92      Cl |m| 0.00 to 0.20 V |m| 1.79 to 1.80 Mn |m| 4.45 to 4.45 Fe |m| 4.09 to 4.09
↑ z2 xz yz x2-y2 xy, ↓ z2     0.0000                    1.92      Cl |m| 0.00 to 0.20 V |m| 1.79 to 1.80 Mn |m| 4.45 to 4.45 Fe |m| 4.08 to 4.09
↑ z2 xz yz x2-y2 xy, ↓ xz     0.8250                    0.08      Cl |m| 0.00 to 0.15 V |m| 1.80 to 1.80 Mn |m| 4.41 to 4.43 Fe |m| 3.28 to 3.30
↑ z2 xz yz x2-y2 xy, ↓ xy     0.8380                    0.03      Cl |m| 0.00 to 0.16 V |m| 1.79 to 1.80 Mn |m| 4.40 to 4.41 Fe |m| 3.30 to 3.38
↑ z2 xz yz x2-y2 xy, ↓ yz     0.8449                    0.00      Cl |m| 0.00 to 0.14 V |m| 1.80 to 1.80 Mn |m| 4.41 to 4.42 Fe |m| 3.29 to 3.31
↑ xz yz x2-y2 xy, ↓ xz yz     1.5382                    0.99      Cl |m| 0.00 to 0.12 V |m| 1.79 to 1.80 Mn |m| 4.44 to 4.45 Fe |m| 1.32 to 1.35
↑ xz yz xy, ↓ xz yz xy        1.5534                    1.08      Cl |m| 0.00 to 0.12 V |m| 1.78 to 1.80 Mn |m| 4.44 to 4.45 Fe |m| 1.27 to 1.27
↑ xz yz x2-y2 xy, ↓ yz xy     1.8523                    0.70      Cl |m| 0.00 to 0.15 V |m| 1.80 to 1.80 Mn |m| 4.44 to 4.45 Fe |m| 1.39 to 1.42
↑ yz x2-y2 xy, ↓ yz x2-y2 xy  4.2804                    0.64      Cl |m| 0.00 to 0.12 V |m| 0.00 to 1.78 Mn |m| 0.91 to 2.73 Fe |m| 1.31 to 1.33

U-ramping in r²SCAN+U, polymorph S32
share of U  E (eV)        gap (eV)
0           -79962.56851  0.247
0.1         -79960.84583  0.493
0.2         -79959.15344  0.702
0.4         -79955.8515   1.061
0.6         -79952.65308  1.384
0.8         -79949.55289  1.678
1           -79946.5468   1.914

The routes to the ground state at that U, polymorph S32. Each is named for its start, which the run is free to leave. The fillings tried have the nominal charge's count of electrons, or one within an electron of it. Where none of them beat the state that the search began with, an element's lowest filling is that state's
route                          E (eV)        gap (eV)  moments (μB)
lowest of all                  -79946.61798  1.946     Cl |m| 0.00 to 0.20 V +1.80,+1.80,+1.80,+1.80 Mn +4.45,+4.44,+4.45,+4.44 Fe -4.08,-4.08,-4.07,-4.08
each element's lowest filling  -79946.54695  1.916     Cl |m| 0.00 to 0.20 V +1.80,+1.79,+1.80,+1.79 Mn +4.45,+4.45,+4.45,+4.45 Fe +4.09,+4.09,+4.08,+4.09
Our code's search              -79946.61798  1.946     Cl |m| 0.00 to 0.20 V +1.80,+1.80,+1.80,+1.80 Mn +4.45,+4.44,+4.45,+4.44 Fe -4.08,-4.08,-4.07,-4.08
U-ramping                      -79946.5468   1.914     Cl |m| 0.00 to 0.20 V +1.80,+1.79,+1.80,+1.79 Mn +4.45,+4.45,+4.45,+4.45 Fe +4.09,+4.09,+4.09,+4.09

Unlike fillings after relaxation of the cell and atoms in r²SCAN+U+D4, polymorph S32. The spin orders are calculated on filling 2
state      atoms  volume (Å³ an atom)  space group  E (eV)        gap (eV)  moments (μB)
filling 1  44     23.866               P1           -79950.77928  1.984     Cl |m| 0.00 to 0.20 V +1.83,+1.82,+1.83,+1.82 Mn +4.47,+4.48,+4.47,+4.47 Fe +4.10,+4.11,+4.10,+4.10
filling 2  44     23.876               P1           -79950.78015  1.982     Cl |m| 0.00 to 0.20 V +1.83,+1.82,+1.83,+1.81 Mn +4.47,+4.48,+4.47,+4.47 Fe +4.10,+4.10,+4.10,+4.11
filling 3  44     23.793               P1           -79948.16933  1.974     Cl |m| 0.00 to 0.20 V +0.01,-0.00,+0.01,-0.00 Mn +4.47,+4.47,+4.47,+4.47 Fe +4.10,+4.10,+4.10,+4.10

The same in HSE06+D4, polymorph S32
state      E (eV)        gap (eV)  moments (μB)
filling 2  -79786.18104  2.219     Cl |m| 0.01 to 0.21 V +1.77,+1.76,+1.77,+1.76 Mn +4.46,+4.46,+4.46,+4.46 Fe +4.11,+4.12,+4.11,+4.12
filling 3  -79784.11262  2.115     Cl |m| 0.00 to 0.21 V +0.01,+0.00,+0.01,+0.00 Mn +4.46,+4.46,+4.46,+4.45 Fe +4.11,+4.11,+4.11,+4.11

The primitive cell to which the supercells and wavevectors below refer, and its spins, polymorph S32
a =   6.2556   0.0159   0.0016  (Å; length 6.256)
b =   1.1688  12.9485   0.0060  (Å; length 13.001)
c =   0.0636   6.0277  12.9753  (Å; length 14.307)
element  fractional position   moment (μB)
V        0.1475 0.4907 0.8008  +1.83
V        0.1401 0.4876 0.5557  +1.82
V        0.2251 0.9915 0.4892  +1.83
V        0.2184 0.9887 0.2440  +1.81
Mn       0.1440 0.4915 0.0659  +4.47
Mn       0.6423 0.4901 0.9248  +4.48
Mn       0.2221 0.9917 0.7541  +4.47
Mn       0.7203 0.9901 0.6131  +4.47
Fe       0.6425 0.4881 0.1891  +4.10
Fe       0.6462 0.4858 0.4337  +4.11
Fe       0.7210 0.9901 0.8770  +4.10
Fe       0.7240 0.9875 0.1218  +4.11

Collinear spin orders in r²SCAN+U, polymorph S32: the lowest 14 of 33, each against parallel spins in its own supercell (rows of the matrix on the primitive cell)
supercell    spins         above parallel (meV a primitive cell)  gap (eV)
100/010/001  uuuuuuuudddd  -54.052                                2.00
100/010/001  uudduudddduu  -49.991                                2.08
100/010/001  uuddduuddduu  -33.418                                2.04
100/010/001  uudduddudduu  -31.547                                2.04
100/010/001  uuuudududddd  -31.275                                2.10
100/010/001  uuuudduddddd  -23.648                                2.02
100/010/001  uudduudduddu  -14.223                                2.09
100/010/001  uddudduuuudd  -13.750                                2.09
100/010/001  uudddduuuuuu  -13.526                                2.07
100/010/001  udduuudduudd  -11.053                                2.07
100/010/001  uududddddddd  -10.260                                2.00
100/010/001  uuuudddduuuu  -9.296                                 2.02
100/010/001  uudddduuuddu  -9.261                                 2.10
100/010/001  uuddudduuudd  -4.598                                 2.06

The order that is called the lowest from here on, polymorph S32
uuuuuuuudddd in 100/010/001

Heisenberg fit, E = −Σ J s·s′ over pairs of unit spins within 7.0 Å, polymorph S32: 33 orders, rms energy 24.886 meV, rms miss of an order that is left out 4.353 meV
pair   distance (Å)  pairs a cell  J (meV)         error (meV)
Fe–Fe  3.49–3.49     2             5.649           0.374
Fe–Fe  6.22–6.26     7             not determined
Fe–Fe  6.86–6.94     2             not determined
Fe–Mn  3.58–3.78     6             -1.236          0.154
Fe–Mn  5.82–5.90     2             -0.056          0.286
Fe–Mn  6.08–6.21     5             -0.230          0.158
Fe–Mn  6.31–6.31     1             not determined
Fe–Mn  6.74–6.93     5             not determined
Fe–V   3.56–3.61     4             -3.364          0.187
Fe–V   6.10–6.26     9             -0.096          0.106
Fe–V   6.36–6.36     4             -0.179          0.159
Fe–V   6.78–6.92     10            -0.074          0.093
Fe–V   6.98–6.98     2             not determined
Mn–Mn  3.71–3.75     4             0.399           0.189
Mn–Mn  6.21–6.26     7             not determined
Mn–V   3.57–3.61     4             0.786           0.187
Mn–V   3.79–3.80     2             1.459           0.378
Mn–V   5.82–5.91     2             -0.166          0.285
Mn–V   6.12–6.22     5             0.011           0.150
Mn–V   6.32–6.32     1             not determined
Mn–V   6.75–6.93     5             not determined
Mn–V   6.96–6.99     3             not determined
V–V    3.53–3.53     2             5.435           0.355
V–V    6.22–6.29     7             not determined
V–V    6.88–6.91     2             not determined

Our DFT code, HSE06, polymorph S32, the lowest order, run in supercell 100/010/001
Crystal: 44 atoms, lattice volume = 1050.547 Å³
Magnetization: 8.0000 μB (204.0000 up, 196.0000 down)
Absolute magnetization: 47.8984 μB (∫|ρ↑−ρ↓|, with the PAW one-centre terms)
E sigma→0 (E₀):  -79777.486045 eV

Our DFT code, HSE06, polymorph S32, a rival (uudduudddduu in 100/010/001), run in supercell 100/010/001
Crystal: 44 atoms, lattice volume = 1050.547 Å³
Magnetization: 0.0000 μB (200.0000 up, 200.0000 down)
Absolute magnetization: 47.8955 μB (∫|ρ↑−ρ↓|, with the PAW one-centre terms)
E sigma→0 (E₀):  -79777.482587 eV

That rival above the lowest order, polymorph S32. It is the closest among the orders that fit one supercell with the lowest, kept their moments before the hybrid and differ from it in the fitted pairs' alignments. The hybrid's difference is rounded to a hundredth of a meV
functional  meV a primitive cell
r²SCAN+U    4.061
HSE06       3.460

Classical Monte Carlo on the fitted couplings, without anisotropy, polymorph S32. Those that aren't determined keep the damped fit's own values. The order parameter m is the root of the spins' share in their strongest wavevector, and the other columns are the largest cell's. χ is from the net moment's mean square with nothing subtracted, so in a cell with a net moment it grows with the cell
T (K)  m, 288 spins  m, 1536 spins  m, 4320 spins  C (k_B a spin)  χ (μB/T a spin)  net moment / saturation  wavevector
4.54   0.838         0.860          0.866          1.12            0.644            0.014                    0 0.5 0
5.62   0.840         0.831          0.819          1.33            0.615            0.016                    0 0.5 0
7.45   0.750         0.753          0.730          0.99            0.696            0.019                    0 0.5 0
9.89   0.710         0.681          0.642          1.23            0.5              0.020                    0 0.5 0
12.2   0.624         0.553          0.568          1.38            0.235            0.015                    0 0.5 0
16.2   0.506         0.369          0.306          1.78            0.165            0.014                    0 0.333 0
20.1   0.380         0.213          0.146          0.96            0.11             0.013                    0 0.333 0
26.6   0.340         0.173          0.109          0.63            0.0883           0.013                    0 0.333 0
35.4   0.332         0.160          0.099          0.44            0.0687           0.013                    0 0.333 0

Peaks in that Monte Carlo, polymorph S32
spins  peak of m's variance (K)  maximum of smoothed C (K)  its height (k_B a spin)
288    7.4                       16.2                       1.36
1536   12.7                      16.2                       1.66
4320   15.02                     16.2                       1.66
peak of m's variance for 8 sets of couplings drawn from the fit's errors, each cooled through half as many temperatures, 288 spins (K): 18.45, 6.88, 12.04, 14.36, 14.8, 19.59, 14.93, 11.81
their standard deviation (K): 4.0
m at the lowest temperature (1.1 K), from the smallest cell to the largest: 0.966, 0.964, 0.965
the largest cell's strongest wavevector at the 40 temperatures below the peak: 0 0.5 0 at 40
its highest m there: 0.965

The lowest order after its own relaxation in r²SCAN+U+D4, polymorph S32
state         atoms  volume (Å³ an atom)  space group  E (eV)        gap (eV)  moments (μB)
lowest order  44     23.873               P1           -79950.83644  1.981     Cl |m| 0.00 to 0.20 V +1.83,+1.83,+1.83,+1.82 Mn +4.46,+4.47,+4.46,+4.47 Fe -4.09,-4.10,-4.09,-4.10



Our DFT code, the lowest of the runs with spin–orbit coupling, polymorph S32. Fully relativistic potentials give this energy a zero of its own.
r²SCAN+U gives a shell that isn't half full too little orbital moment, in an f shell by several times, so its orbital and total moments here are unreliable
Magnetization: |M| = 8.0011 μB,  M = (+3.4878, +6.4934, -3.1127) μB
E sigma→0 (E₀):  -79922.581962 eV
--- Hubbard shell moments (per corrected site; Tr N in electrons; μ in μ_B) ---
  shell 0 (V): Tr N=3.2435  μ_S=(+0.9205, +1.7139, -0.8215)  μ_L=(-0.0070, -0.0141, +0.0199)  μ=(+0.9135, +1.6998, -0.8016)
  shell 1 (V): Tr N=3.2302  μ_S=(+0.9152, +1.7040, -0.8168)  μ_L=(-0.0125, -0.0229, +0.0222)  μ=(+0.9027, +1.6811, -0.7946)
  shell 2 (V): Tr N=3.2435  μ_S=(+0.9198, +1.7125, -0.8208)  μ_L=(-0.0067, -0.0137, +0.0195)  μ=(+0.9131, +1.6987, -0.8013)
  shell 3 (V): Tr N=3.2262  μ_S=(+0.9113, +1.6967, -0.8132)  μ_L=(-0.0138, -0.0257, +0.0209)  μ=(+0.8975, +1.6710, -0.7923)
  shell 4 (Mn): Tr N=5.2244  μ_S=(+2.0669, +3.8484, -1.8445)  μ_L=(+0.0007, +0.0019, -0.0009)  μ=(+2.0676, +3.8503, -1.8454)
  (the other shells' lines are left out)

Our DFT code, high-frequency dielectric tensor by linear response in HSE06, polymorph S32, and the hybrid's share of exact exchange
  3.768   -0.080    0.019
 -0.080    3.076    0.292
  0.019    0.292    3.674
3 / trace = 3 / 10.518 = 0.285
Our DFT code warned that the k-mesh looks too coarse for this response.

On the structure relaxed in r2SCAN+EpsX+D4, polymorph S32 (44 atoms, P1, 23.28 Å³ an atom). The gaps are between the points of a coarse k-mesh, and so are upper limits
method and order                E (eV)        gap (eV)  net moment (μB)  moments (μB)
r2SCAN+EpsX+D4, lowest order    -79947.44731  3.958     8.0              Cl |m| 0.01 to 0.19 V +1.76,+1.77,+1.76,+1.77 Mn +4.48,+4.49,+4.48,+4.49 Fe -4.19,-4.19,-4.19,-4.19
r2SCAN+EpsX+D4, parallel spins  -79947.39298  3.949     48.0             Cl |m| 0.00 to 0.20 V +1.76,+1.76,+1.76,+1.76 Mn +4.48,+4.50,+4.48,+4.50 Fe +4.19,+4.20,+4.19,+4.20
HSE06+D4, lowest order          -79786.53325  2.217     8.0              Cl |m| 0.01 to 0.21 V +1.74,+1.74,+1.74,+1.74 Mn +4.43,+4.44,+4.43,+4.44 Fe -4.08,-4.09,-4.08,-4.09

The lowest order's own cell after that relaxation, and its moments over 0.3 μB, polymorph S32
a =   6.2039  -0.0003  -0.0105  (Å; length 6.204)
b =   1.1258  12.8313  -0.0253  (Å; length 12.881)
c =   0.0226   5.9453  12.8570  (Å; length 14.165)
element  fractional position   moment (μB)
V        0.1450 0.4900 0.8010  +1.76
V        0.1424 0.4878 0.5555  +1.77
V        0.2214 0.9909 0.4885  +1.76
V        0.2190 0.9895 0.2428  +1.77
Mn       0.1446 0.4906 0.0665  +4.48
Mn       0.6444 0.4899 0.9243  +4.49
Mn       0.2215 0.9899 0.7542  +4.48
Mn       0.7207 0.9887 0.6122  +4.49
Fe       0.6444 0.4886 0.1908  -4.19
Fe       0.6437 0.4867 0.4357  -4.19
Fe       0.7217 0.9904 0.8780  -4.19
Fe       0.7205 0.9883 0.1230  -4.19

### Limits

An order is the lowest only among the collinear ones that were tried, and on the one state of the open shells that they started from. Any temperature is for classical spins with fitted couplings. For an open f shell that isn't half filled, those leave out the shell's large anisotropy, and the temperature is no prediction.

## Charges and bonding of MnVFeCl8 in polymorph S32

It is one ordered structure, in space group P1.

Bader's analysis divides space at the surfaces across which the electron density has no gradient, so that each nucleus has a basin. The basins were found in the density of all electrons, rebuilt from the projector-augmented waves, with the weights of Yu and Trinkle in critic2. The smooth valence density was then added up in them, since a grid can't resolve the cusps at the nuclei.

The cell has 44 atoms, and these vectors in Å, which fix the axes x, y and z and all fractional coordinates: a₁ = (6.1641, 0.0131, -0.0017); a₂ = (1.1464, 12.7301, 0.0248); a₃ = (0.0533, 5.9458, 12.8464). The density is that of r²SCAN+rVV10 in VASP at 600 eV, on a 3×2×2 mesh of k-points, and is tabulated on a grid of 108×216×240 points. A Hubbard U − J of 1.5 eV on the d shell of V, 1.7 eV on the d shell of Mn and 2.5 eV on the d shell of Fe is added, as calculated in VASP for this composition (for V chosen within the range tried to match half of HSE06's gap; for Mn and Fe chosen within the range tried to match HSE06's moment), and the structure is kept as it was relaxed, without a U and with the relaxation's own spins. The spins are in the lowest collinear order that was found for a cell of 44 atoms, with opposed sublattices.

```
       N       E                     dE             d eps       ncg     rms          rms(c)
DAV:   1     0.102364959461E+05    0.10236E+05   -0.16519E+05  8856   0.228E+03
DAV:   2     0.230096828572E+04   -0.79355E+04   -0.75821E+04 11152   0.110E+03
DAV:   3     0.115831921741E+03   -0.21851E+04   -0.20608E+04 15288   0.846E+02
DAV:   4    -0.403239847995E+03   -0.51907E+03   -0.48205E+03 15040   0.455E+02
DAV:   5    -0.532509301257E+03   -0.12927E+03   -0.12533E+03 15608   0.256E+02
DAV:   6    -0.570078691836E+03   -0.37569E+02   -0.36801E+02 15616   0.148E+02    0.525E+01
DAV:   7    -0.419009835821E+03    0.15107E+03   -0.31336E+02 15232   0.182E+02    0.281E+01
DAV:   8    -0.417903590429E+03    0.11062E+01   -0.13639E+02 15616   0.143E+02    0.189E+01
DAV:   9    -0.422967638767E+03   -0.50640E+01   -0.56351E+01 15552   0.521E+01    0.179E+01
DAV:  10    -0.424983049162E+03   -0.20154E+01   -0.20803E+01 15248   0.364E+01    0.191E+01
DAV:  11    -0.425656274354E+03   -0.67323E+00   -0.10604E+01 14992   0.174E+01    0.146E+01
DAV:  12    -0.426604666859E+03   -0.94839E+00   -0.46530E+00 14952   0.126E+01    0.104E+01
DAV:  13    -0.427197028097E+03   -0.59236E+00   -0.30849E+00 14744   0.135E+01    0.535E+00
DAV:  14    -0.427354926020E+03   -0.15790E+00   -0.12163E+00 14984   0.124E+01    0.329E+00
DAV:  15    -0.427541336782E+03   -0.18641E+00   -0.41473E-01 15616   0.673E+00    0.174E+00
DAV:  16    -0.427566289487E+03   -0.24953E-01   -0.20321E-01 14496   0.385E+00    0.125E+00
DAV:  17    -0.427581813865E+03   -0.15524E-01   -0.75370E-02 15416   0.269E+00    0.857E-01
DAV:  18    -0.427591751527E+03   -0.99377E-02   -0.37866E-02 15136   0.174E+00    0.498E-01
DAV:  19    -0.427597133548E+03   -0.53820E-02   -0.18074E-02 15400   0.873E-01    0.426E-01
DAV:  20    -0.427600824574E+03   -0.36910E-02   -0.88750E-03 15256   0.524E-01    0.401E-01
DAV:  21    -0.427604543433E+03   -0.37189E-02   -0.62709E-03 14528   0.503E-01    0.386E-01
DAV:  22    -0.427610309515E+03   -0.57661E-02   -0.96899E-03 14616   0.659E-01    0.379E-01
DAV:  23    -0.427614117150E+03   -0.38076E-02   -0.57169E-03 14392   0.432E-01    0.372E-01
DAV:  24    -0.427621552278E+03   -0.74351E-02   -0.14985E-02 14032   0.773E-01    0.369E-01
DAV:  25    -0.427631250508E+03   -0.96982E-02   -0.31303E-02 13968   0.110E+00    0.370E-01
DAV:  26    -0.427629335894E+03    0.19146E-02   -0.62053E-03 13792   0.522E-01    0.347E-01
DAV:  27    -0.427643784229E+03   -0.14448E-01   -0.10870E-01 14168   0.230E+00    0.387E-01
DAV:  28    -0.427645207659E+03   -0.14234E-02   -0.16388E-02 14472   0.934E-01    0.339E-01
DAV:  29    -0.427654030082E+03   -0.88224E-02   -0.28014E-02 14088   0.114E+00    0.317E-01
DAV:  30    -0.427658858043E+03   -0.48280E-02   -0.15116E-02 15088   0.664E-01    0.326E-01
DAV:  31    -0.427656660567E+03    0.21975E-02   -0.36465E-03 13760   0.448E-01    0.308E-01
DAV:  32    -0.427647755359E+03    0.89052E-02   -0.16217E-02 13464   0.890E-01    0.301E-01
DAV:  33    -0.427625400821E+03    0.22355E-01   -0.70465E-02 13944   0.177E+00    0.356E-01
DAV:  34    -0.427647703352E+03   -0.22303E-01   -0.21398E-01 13632   0.376E+00    0.394E-01
DAV:  35    -0.427651391125E+03   -0.36878E-02   -0.18316E-01 14512   0.264E+00    0.691E-01
DAV:  36    -0.427670804895E+03   -0.19414E-01   -0.29407E-02 14568   0.104E+00    0.450E-01
DAV:  37    -0.427664629247E+03    0.61756E-02   -0.34615E-02 14032   0.178E+00    0.738E-01
DAV:  38    -0.427670152620E+03   -0.55234E-02   -0.10571E-02 14152   0.457E-01    0.706E-01
DAV:  39    -0.427669348823E+03    0.80380E-03   -0.14863E-03 13920   0.206E-01    0.738E-01
DAV:  40    -0.427672762437E+03   -0.34136E-02   -0.90598E-04 12312   0.320E-01    0.619E-01
DAV:  41    -0.427678775878E+03   -0.60134E-02   -0.33315E-03 14080   0.541E-01    0.443E-01
DAV:  42    -0.427677295707E+03    0.14802E-02   -0.48519E-03 13920   0.505E-01    0.537E-01
DAV:  43    -0.427679696906E+03   -0.24012E-02   -0.20207E-02 13488   0.140E+00    0.196E-01
DAV:  44    -0.427682822273E+03   -0.31254E-02   -0.52985E-03 14168   0.463E-01    0.224E-01
DAV:  45    -0.427683778487E+03   -0.95621E-03   -0.10530E-03 12552   0.308E-01    0.232E-01
DAV:  46    -0.427684220891E+03   -0.44240E-03   -0.51255E-04 12528   0.169E-01    0.197E-01
DAV:  47    -0.427684967436E+03   -0.74654E-03   -0.53371E-04  9512   0.191E-01    0.182E-01
DAV:  48    -0.427686237035E+03   -0.12696E-02   -0.21365E-03 13032   0.337E-01    0.172E-01
DAV:  49    -0.427686825920E+03   -0.58889E-03   -0.10729E-03 12488   0.191E-01    0.173E-01
DAV:  50    -0.427687024464E+03   -0.19854E-03   -0.13851E-04  8712   0.101E-01    0.166E-01
DAV:  51    -0.427687933734E+03   -0.90927E-03   -0.95043E-04  9464   0.272E-01    0.158E-01
DAV:  52    -0.427688369831E+03   -0.43610E-03   -0.93499E-04 12552   0.148E-01    0.148E-01
DAV:  53    -0.427688527399E+03   -0.15757E-03   -0.14094E-04  9136   0.929E-02    0.144E-01
DAV:  54    -0.427688705080E+03   -0.17768E-03   -0.34614E-04  8024   0.155E-01    0.161E-01
DAV:  55    -0.427689044729E+03   -0.33965E-03   -0.11580E-03 12024   0.244E-01    0.188E-01
DAV:  56    -0.427689289389E+03   -0.24466E-03   -0.62231E-04 10840   0.154E-01    0.192E-01
DAV:  57    -0.427689343821E+03   -0.54432E-04   -0.39967E-04 10040   0.154E-01    0.211E-01
DAV:  58    -0.427689611542E+03   -0.26772E-03   -0.16445E-04  9016   0.875E-02    0.188E-01
DAV:  59    -0.427689672454E+03   -0.60912E-04   -0.43479E-05  7712   0.452E-02    0.183E-01
DAV:  60    -0.427689715583E+03   -0.43129E-04   -0.10453E-05  5904   0.392E-02    0.183E-01
DAV:  61    -0.427689816009E+03   -0.10043E-03   -0.24509E-05  5784   0.435E-02    0.181E-01
DAV:  62    -0.427690159130E+03   -0.34312E-03   -0.12976E-04  6856   0.881E-02    0.166E-01
DAV:  63    -0.427690161769E+03   -0.26386E-05   -0.75841E-05  8816   0.442E-02
   1 F= -.42769016E+03 E0= -.42769016E+03  d E =-.168086E-17  mag=     8.0000
```

This is critic2's table, with the atoms in order of atomic number. Volumes are in bohr³, each of 0.14818 Å³. The last column has the valence electrons in each basin, and the columns cp, ncp and mult, which label the sites, aren't used. Nor are Pop and Lap, the sums of the whole density and its Laplacian, which the cusps spoil.

```
* Integrated atomic properties
# Integrable properties 1 to 4
# Id   cp   ncp   Name  Z   mult     Volume            Pop             Lap          electrons
  1    1    1      Cl   17  --   1.89162943E+02  1.78456714E+01 -1.61422482E-01  7.56490501E+00
  2    2    2      Cl   17  --   1.95067536E+02  1.76242049E+01  4.06937277E-01  7.64086647E+00
  3    3    3      Cl   17  --   1.91943583E+02  1.79436945E+01  2.39225350E+00  7.62157796E+00
  4    4    4      Cl   17  --   1.92803459E+02  1.75202527E+01 -9.23712554E-01  7.61682734E+00
  5    5    5      Cl   17  --   1.86383747E+02  1.76075690E+01  1.72527888E+00  7.58451177E+00
  6    6    6      Cl   17  --   1.89159869E+02  1.73166754E+01  1.32593590E+00  7.58528458E+00
  7    7    7      Cl   17  --   1.81104550E+02  1.73423061E+01 -1.90505373E+00  7.68514125E+00
  8    8    8      Cl   17  --   1.94379041E+02  1.74682805E+01 -2.21164113E-01  7.62119506E+00
  9    9    9      Cl   17  --   1.86181720E+02  1.75997939E+01 -2.64012940E-01  7.57790443E+00
  10   10   10     Cl   17  --   1.78498861E+02  1.74568192E+01 -4.76637264E-01  7.67382901E+00
  11   11   11     Cl   17  --   1.80858787E+02  1.81154980E+01 -6.68006017E-01  7.68010077E+00
  12   12   12     Cl   17  --   1.90831406E+02  1.74597402E+01 -1.91999532E+00  7.56775425E+00
  13   13   13     Cl   17  --   1.86664757E+02  1.74330523E+01  2.67411159E-01  7.56393764E+00
  14   14   14     Cl   17  --   1.97866647E+02  1.77965838E+01  1.12673292E+00  7.61761171E+00
  15   15   15     Cl   17  --   1.86307372E+02  1.74831108E+01  2.19838253E-01  7.58498684E+00
  16   16   16     Cl   17  --   1.82257713E+02  1.80028323E+01 -1.75138001E+00  7.67803716E+00
  17   17   17     Cl   17  --   1.86186160E+02  1.76622778E+01  7.36986916E-02  7.56145323E+00
  18   18   18     Cl   17  --   1.86341167E+02  1.72919047E+01  8.68191821E-01  7.57056315E+00
  19   19   19     Cl   17  --   1.97875352E+02  1.75320867E+01  1.31496491E+00  7.62475164E+00
  20   20   20     Cl   17  --   1.86438369E+02  1.73263124E+01 -5.27224504E-01  7.58505949E+00
  21   21   21     Cl   17  --   1.92089547E+02  1.77123377E+01  8.24802750E-01  7.58065453E+00
  22   22   22     Cl   17  --   1.86206037E+02  1.75125657E+01  4.24298779E-01  7.58428723E+00
  23   23   23     Cl   17  --   1.88603322E+02  1.75857051E+01 -2.00422334E-01  7.58441386E+00
  24   24   24     Cl   17  --   1.92537315E+02  1.78244549E+01  6.49981740E-01  7.61750997E+00
  25   25   25     Cl   17  --   1.86162316E+02  1.72761665E+01  2.72124188E-01  7.57741314E+00
  26   26   26     Cl   17  --   1.91967808E+02  1.80768001E+01  1.06095018E-03  7.63400697E+00
  27   27   27     Cl   17  --   1.78918160E+02  1.80315929E+01 -1.59762548E+00  7.68196948E+00
  28   28   28     Cl   17  --   1.92302699E+02  1.72677463E+01  7.46868838E-01  7.56924899E+00
  29   29   29     Cl   17  --   1.80766585E+02  1.75710242E+01 -4.52345544E-01  7.67221714E+00
  30   30   30     Cl   17  --   1.79492096E+02  1.75481950E+01  4.94033211E-01  7.68263079E+00
  31   31   31     Cl   17  --   1.86975201E+02  1.74257187E+01 -5.73648266E-01  7.58646914E+00
  32   32   32     Cl   17  --   1.81559688E+02  1.73732244E+01 -7.87496114E-01  7.67529337E+00
  33   33   33     V    23  --   6.24784676E+01  2.31584646E+01 -2.78742499E-01  1.12221602E+01
  34   34   34     V    23  --   6.26303594E+01  2.09410072E+01  4.16498227E-01  1.12122209E+01
  35   35   35     V    23  --   6.24965905E+01  2.08168109E+01 -8.92352696E-01  1.12239404E+01
  36   36   36     V    23  --   6.27606521E+01  2.06738115E+01  6.16936271E-01  1.12139974E+01
  37   37   37     Mn   25  --   7.41381754E+01  2.28157372E+01  1.59518078E-01  1.35594909E+01
  38   38   38     Mn   25  --   7.37909634E+01  2.30070154E+01  7.26250850E-02  1.35598433E+01
  39   39   39     Mn   25  --   7.40841532E+01  2.37085337E+01  5.35243619E-01  1.35593390E+01
  40   40   40     Mn   25  --   7.38542845E+01  2.35399180E+01 -2.52542136E-01  1.35597518E+01
  41   41   41     Fe   26  --   6.11827444E+01  2.36525517E+01 -5.67729615E-01  1.43101895E+01
  42   42   42     Fe   26  --   6.13709531E+01  2.44023678E+01 -4.24348195E-01  1.43081240E+01
  43   43   43     Fe   26  --   6.11718527E+01  2.39757069E+01 -4.83467152E-02  1.43100758E+01
  44   44   44     Fe   26  --   6.13119854E+01  2.42786174E+01 -4.10265158E-02  1.43084529E+01
------------------------------------------------------------------------------------------------
  Sum                            6.79516499E+03  8.38004741E+02 -7.75215309E-12  4.00000000E+02
```

critic2 took 23.1 s, reading the grids included, with 16 threads (AMD EPYC).

The basins hold 400.000 of the cell's 400 valence electrons, and fill 1006.94 of its 1006.94 Å³. An atom's charge is the valence count that the calculation gives it, less the electrons N in its basin. Its radius is that of a sphere of the basin's volume.

The moments are sums of VASP's spin density in soft-edged spheres round the atoms, as large as can be without overlapping (radii Cl 1.05 Å, V 1.05 Å, Mn 1.11 Å, Fe 1.06 Å). They miss the spin between the spheres, so they can lie below VASP's projected moments.

| Site | Atoms | Fractional position | Valence | N | Charge (e) | Volume (Å³) | Radius (Å) | Moment in a sphere (μB) |
| --- | --- | --- | --- | --- | --- | --- | --- | --- |
| Mn1 | 1 | 0.144 0.490 0.066 | 15 | 13.559 | +1.441 | 10.99 | 1.38 | +4.43 |
| Mn2 | 1 | 0.643 0.489 0.926 | 15 | 13.560 | +1.440 | 10.93 | 1.38 | +4.43 |
| Mn3 | 1 | 0.221 0.990 0.753 | 15 | 13.559 | +1.441 | 10.98 | 1.38 | +4.43 |
| Mn4 | 1 | 0.720 0.989 0.613 | 15 | 13.560 | +1.440 | 10.94 | 1.38 | +4.43 |
| V1 | 1 | 0.148 0.491 0.801 | 13 | 11.222 | +1.778 | 9.26 | 1.30 | +1.75 |
| V2 | 1 | 0.140 0.488 0.557 | 13 | 11.212 | +1.788 | 9.28 | 1.30 | +1.73 |
| V3 | 1 | 0.225 0.992 0.488 | 13 | 11.224 | +1.776 | 9.26 | 1.30 | +1.75 |
| V4 | 1 | 0.215 0.989 0.245 | 13 | 11.214 | +1.786 | 9.30 | 1.30 | +1.73 |
| Fe1 | 1 | 0.643 0.488 0.191 | 16 | 14.310 | +1.690 | 9.07 | 1.29 | -4.09 |
| Fe2 | 1 | 0.646 0.486 0.435 | 16 | 14.308 | +1.692 | 9.09 | 1.29 | -4.09 |
| Fe3 | 1 | 0.720 0.991 0.878 | 16 | 14.310 | +1.690 | 9.06 | 1.29 | -4.09 |
| Fe4 | 1 | 0.722 0.986 0.123 | 16 | 14.309 | +1.691 | 9.09 | 1.29 | -4.09 |
| Cl1 | 1 | 0.517 0.369 0.355 | 7 | 7.565 | -0.565 | 28.03 | 1.88 | -0.20 |
| Cl2 | 1 | 0.811 0.606 0.763 | 7 | 7.641 | -0.641 | 28.91 | 1.90 | +0.02 |
| Cl3 | 1 | 0.475 0.370 0.854 | 7 | 7.622 | -0.622 | 28.44 | 1.89 | +0.01 |
| Cl4 | 1 | 0.390 0.109 0.824 | 7 | 7.617 | -0.617 | 28.57 | 1.90 | -0.08 |
| Cl5 | 1 | 0.982 0.370 0.485 | 7 | 7.585 | -0.585 | 27.62 | 1.88 | -0.10 |
| Cl6 | 1 | 0.022 0.373 0.721 | 7 | 7.585 | -0.585 | 28.03 | 1.88 | -0.01 |
| Cl7 | 1 | 0.282 0.610 0.881 | 7 | 7.685 | -0.685 | 26.84 | 1.86 | +0.05 |
| Cl8 | 1 | 0.049 0.871 0.914 | 7 | 7.621 | -0.621 | 28.80 | 1.90 | -0.08 |
| Cl9 | 1 | 0.484 0.371 0.592 | 7 | 7.578 | -0.578 | 27.59 | 1.87 | -0.12 |
| Cl10 | 1 | 0.781 0.608 0.017 | 7 | 7.674 | -0.674 | 26.45 | 1.85 | -0.02 |
| Cl11 | 1 | 0.008 0.370 0.970 | 7 | 7.680 | -0.680 | 26.80 | 1.86 | +0.04 |
| Cl12 | 1 | 0.845 0.108 0.953 | 7 | 7.568 | -0.568 | 28.28 | 1.89 | -0.20 |
| Cl13 | 1 | 0.769 0.605 0.265 | 7 | 7.564 | -0.564 | 27.66 | 1.88 | -0.20 |
| Cl14 | 1 | 0.313 0.608 0.137 | 7 | 7.618 | -0.618 | 29.32 | 1.91 | -0.08 |
| Cl15 | 1 | 0.271 0.605 0.637 | 7 | 7.585 | -0.585 | 27.61 | 1.87 | -0.02 |
| Cl16 | 1 | 0.582 0.870 0.797 | 7 | 7.678 | -0.678 | 27.01 | 1.86 | -0.02 |
| Cl17 | 1 | 0.593 0.872 0.042 | 7 | 7.561 | -0.561 | 27.59 | 1.87 | -0.20 |
| Cl18 | 1 | 0.885 0.108 0.188 | 7 | 7.571 | -0.571 | 27.61 | 1.88 | -0.11 |
| Cl19 | 1 | 0.551 0.870 0.542 | 7 | 7.625 | -0.625 | 29.32 | 1.91 | +0.01 |
| Cl20 | 1 | 0.308 0.605 0.399 | 7 | 7.585 | -0.585 | 27.63 | 1.88 | -0.10 |
| Cl21 | 1 | 0.057 0.869 0.174 | 7 | 7.581 | -0.581 | 28.46 | 1.89 | -0.11 |
| Cl22 | 1 | 0.100 0.873 0.409 | 7 | 7.584 | -0.584 | 27.59 | 1.87 | -0.02 |
| Cl23 | 1 | 0.347 0.106 0.325 | 7 | 7.584 | -0.584 | 27.95 | 1.88 | -0.02 |
| Cl24 | 1 | 0.973 0.369 0.226 | 7 | 7.617 | -0.617 | 28.53 | 1.90 | -0.08 |
| Cl25 | 1 | 0.559 0.872 0.280 | 7 | 7.577 | -0.577 | 27.59 | 1.87 | -0.12 |
| Cl26 | 1 | 0.888 0.106 0.451 | 7 | 7.634 | -0.634 | 28.45 | 1.89 | +0.02 |
| Cl27 | 1 | 0.085 0.871 0.658 | 7 | 7.682 | -0.682 | 26.51 | 1.85 | +0.04 |
| Cl28 | 1 | 0.811 0.609 0.499 | 7 | 7.569 | -0.569 | 28.50 | 1.89 | -0.11 |
| Cl29 | 1 | 0.858 0.110 0.705 | 7 | 7.672 | -0.672 | 26.79 | 1.86 | -0.03 |
| Cl30 | 1 | 0.360 0.110 0.569 | 7 | 7.683 | -0.683 | 26.60 | 1.85 | +0.05 |
| Cl31 | 1 | 0.382 0.105 0.087 | 7 | 7.587 | -0.587 | 27.71 | 1.88 | -0.10 |
| Cl32 | 1 | 0.504 0.368 0.109 | 7 | 7.675 | -0.675 | 26.90 | 1.86 | -0.02 |

For an error bar the charges were found again in r²SCAN+U with lighter settings: 500 eV, a 2×1×1 mesh, a grid of 90×180×200 points and no rVV10.

```
* Integrated atomic properties
# Integrable properties 1 to 4
# Id   cp   ncp   Name  Z   mult     Volume            Pop             Lap          electrons
  1    1    1      Cl   17  --   1.89328224E+02  1.70668785E+01  8.53459588E-01  7.56596295E+00
  2    2    2      Cl   17  --   1.94973501E+02  1.76782241E+01  6.05426984E-01  7.63719840E+00
  3    3    3      Cl   17  --   1.92319805E+02  1.73603051E+01  5.50031283E-01  7.62989291E+00
  4    4    4      Cl   17  --   1.92902855E+02  1.75175048E+01 -1.10357872E+00  7.61871002E+00
  5    5    5      Cl   17  --   1.86420700E+02  1.72039971E+01 -3.21753846E+00  7.58433505E+00
  6    6    6      Cl   17  --   1.88885932E+02  1.85795827E+01  2.28648711E+00  7.58183297E+00
  7    7    7      Cl   17  --   1.81097438E+02  1.74775012E+01 -3.03301833E-01  7.68352821E+00
  8    8    8      Cl   17  --   1.94570971E+02  1.71340416E+01  1.33734786E-01  7.62449942E+00
  9    9    9      Cl   17  --   1.86251675E+02  1.71188586E+01  7.48745815E-02  7.58117331E+00
  10   10   10     Cl   17  --   1.78648898E+02  1.72083281E+01  3.81887086E+00  7.67763781E+00
  11   11   11     Cl   17  --   1.80950127E+02  1.74601992E+01  1.51051970E+00  7.68533750E+00
  12   12   12     Cl   17  --   1.90919909E+02  1.73904174E+01  2.30914473E+00  7.56897077E+00
  13   13   13     Cl   17  --   1.86783472E+02  1.85997996E+01  3.48788750E+00  7.56615899E+00
  14   14   14     Cl   17  --   1.98024540E+02  1.72623145E+01  6.27200108E-01  7.62031968E+00
  15   15   15     Cl   17  --   1.86734837E+02  1.71141106E+01  1.16188097E+00  7.59687169E+00
  16   16   16     Cl   17  --   1.82446001E+02  1.72363579E+01  2.40359962E-01  7.68133564E+00
  17   17   17     Cl   17  --   1.86349762E+02  1.72435575E+01  4.05954707E-01  7.56415783E+00
  18   18   18     Cl   17  --   1.86829283E+02  1.71238756E+01  2.33219529E-01  7.58883895E+00
  19   19   19     Cl   17  --   1.97590498E+02  1.70761425E+01  1.60115589E+00  7.62163786E+00
  20   20   20     Cl   17  --   1.86290284E+02  1.73063998E+01 -1.74265274E+00  7.58351006E+00
  21   21   21     Cl   17  --   1.91933692E+02  1.73524411E+01 -8.56055843E-01  7.57065509E+00
  22   22   22     Cl   17  --   1.86512879E+02  1.90674281E+01  6.48067337E-01  7.59765368E+00
  23   23   23     Cl   17  --   1.88439529E+02  1.80904818E+01 -1.83475018E+00  7.57841398E+00
  24   24   24     Cl   17  --   1.92564233E+02  1.71331140E+01 -1.03854915E-01  7.61864001E+00
  25   25   25     Cl   17  --   1.86294382E+02  1.79662185E+01 -3.63258013E+00  7.58358609E+00
  26   26   26     Cl   17  --   1.91931066E+02  1.86989412E+01 -1.38222667E+00  7.63437167E+00
  27   27   27     Cl   17  --   1.78949718E+02  1.72405043E+01  9.68895205E-01  7.68239934E+00
  28   28   28     Cl   17  --   1.92281337E+02  1.73895566E+01 -1.20778156E+00  7.56957932E+00
  29   29   29     Cl   17  --   1.80935973E+02  1.79312501E+01  6.10368969E-01  7.67531036E+00
  30   30   30     Cl   17  --   1.79600494E+02  1.74678273E+01 -4.96839261E-01  7.68494476E+00
  31   31   31     Cl   17  --   1.86804861E+02  1.72674996E+01  2.03567220E+00  7.57716707E+00
  32   32   32     Cl   17  --   1.81618666E+02  1.75981460E+01 -2.89204405E+00  7.67644038E+00
  33   33   33     V    23  --   6.22092188E+01  2.03277109E+01  5.72359569E-01  1.12148259E+01
  34   34   34     V    23  --   6.25823422E+01  2.03682670E+01 -5.23047651E-01  1.12082905E+01
  35   35   35     V    23  --   6.24460766E+01  2.03444061E+01  1.37124894E+00  1.12214936E+01
  36   36   36     V    23  --   6.24698666E+01  2.16160884E+01  5.98820826E-01  1.12063606E+01
  37   37   37     Mn   25  --   7.39080349E+01  2.61051703E+01 -3.04041687E+00  1.35540257E+01
  38   38   38     Mn   25  --   7.35693693E+01  2.84398417E+01 -4.66195741E+00  1.35537972E+01
  39   39   39     Mn   25  --   7.38456476E+01  2.32272354E+01 -8.63892967E-01  1.35539354E+01
  40   40   40     Mn   25  --   7.36357177E+01  2.35621700E+01 -6.27773861E-01  1.35539606E+01
  41   41   41     Fe   26  --   6.09987849E+01  2.59410416E+01  1.76265823E+00  1.43059609E+01
  42   42   42     Fe   26  --   6.11841650E+01  2.37332056E+01 -5.33943756E-01  1.43038550E+01
  43   43   43     Fe   26  --   6.09875563E+01  2.34579731E+01  7.79332860E-01  1.43063694E+01
  44   44   44     Fe   26  --   6.11426709E+01  2.35926126E+01 -2.23395557E-01  1.43060611E+01
------------------------------------------------------------------------------------------------
  Sum                            6.79516499E+03  8.42077528E+02 -1.69289582E-12  4.00000008E+02
```

critic2 took 14.9 s, reading the grids included, with 16 threads (AMD EPYC).

Then they were found with those settings in the hybrid HSE06, with no U.

```
       N       E                     dE             d eps       ncg     rms          rms(c)
DAV:   1    -0.299300730343E+03   -0.29930E+03   -0.52941E+00  3280   0.212E+01    0.301E+00
DAV:   2    -0.299386130098E+03   -0.85400E-01   -0.64111E-01  3808   0.618E+00    0.410E+00
DAV:   3    -0.299379091534E+03    0.70386E-02   -0.77710E-02  3680   0.267E+00    0.412E+00
DAV:   4    -0.299375990350E+03    0.31012E-02   -0.22548E-02  2888   0.176E+00    0.384E+00
DAV:   5    -0.299377656090E+03   -0.16657E-02   -0.10773E-02  2376   0.116E+00    0.348E+00
DAV:   6    -0.299380874845E+03   -0.32188E-02   -0.75927E-03  2000   0.832E-01    0.318E+00
DAV:   7    -0.299384840357E+03   -0.39655E-02   -0.68045E-03  1880   0.679E-01    0.292E+00
DAV:   8    -0.299389200795E+03   -0.43604E-02   -0.51570E-03  1760   0.661E-01    0.269E+00
DAV:   9    -0.299394000818E+03   -0.48000E-02   -0.38132E-03  1672   0.676E-01    0.251E+00
DAV:  10    -0.299399483294E+03   -0.54825E-02   -0.58850E-03  1816   0.636E-01    0.236E+00
DAV:  11    -0.299405511696E+03   -0.60284E-02   -0.56323E-03  1760   0.706E-01    0.224E+00
DAV:  12    -0.299412125463E+03   -0.66138E-02   -0.72428E-03  1848   0.670E-01    0.215E+00
DAV:  13    -0.299418972265E+03   -0.68468E-02   -0.50236E-03  1744   0.737E-01    0.209E+00
DAV:  14    -0.299426018935E+03   -0.70467E-02   -0.57710E-03  1752   0.669E-01    0.206E+00
DAV:  15    -0.299433498409E+03   -0.74795E-02   -0.93063E-03  2032   0.719E-01    0.204E+00
DAV:  16    -0.299441074696E+03   -0.75763E-02   -0.78244E-03  1952   0.726E-01    0.204E+00
DAV:  17    -0.299448484526E+03   -0.74098E-02   -0.68554E-03  1904   0.759E-01    0.205E+00
DAV:  18    -0.299455592168E+03   -0.71076E-02   -0.72421E-03  1912   0.713E-01    0.206E+00
DAV:  19    -0.299462476186E+03   -0.68840E-02   -0.84872E-03  2016   0.720E-01    0.208E+00
DAV:  20    -0.299468950650E+03   -0.64745E-02   -0.84419E-03  2040   0.729E-01    0.210E+00
DAV:  21    -0.299474713186E+03   -0.57625E-02   -0.67144E-03  1928   0.753E-01    0.211E+00
DAV:  22    -0.299479753722E+03   -0.50405E-02   -0.74512E-03  1968   0.718E-01    0.212E+00
DAV:  23    -0.299484086961E+03   -0.43332E-02   -0.78847E-03  2048   0.721E-01    0.213E+00
DAV:  24    -0.299487733367E+03   -0.36464E-02   -0.84732E-03  2144   0.702E-01    0.212E+00
DAV:  25    -0.299490493732E+03   -0.27604E-02   -0.68789E-03  1968   0.711E-01    0.211E+00
DAV:  26    -0.299492425233E+03   -0.19315E-02   -0.67209E-03  2048   0.665E-01    0.209E+00
DAV:  27    -0.299493639176E+03   -0.12139E-02   -0.68321E-03  1944   0.646E-01    0.207E+00
DAV:  28    -0.299494187495E+03   -0.54832E-03   -0.66142E-03  1984   0.632E-01    0.204E+00
DAV:  29    -0.299494163183E+03    0.24313E-04   -0.63263E-03  1992   0.615E-01    0.200E+00
DAV:  30    -0.299493566231E+03    0.59695E-03   -0.54118E-03  1888   0.587E-01    0.196E+00
DAV:  31    -0.299492556006E+03    0.10102E-02   -0.53732E-03  1816   0.581E-01    0.191E+00
DAV:  32    -0.299491191702E+03    0.13643E-02   -0.49592E-03  1880   0.569E-01    0.186E+00
DAV:  33    -0.299489563475E+03    0.16282E-02   -0.46481E-03  1824   0.541E-01    0.181E+00
DAV:  34    -0.299487849370E+03    0.17141E-02   -0.52902E-03  1856   0.510E-01    0.175E+00
DAV:  35    -0.299485962527E+03    0.18868E-02   -0.39083E-03  1808   0.513E-01    0.169E+00
DAV:  36    -0.299483999486E+03    0.19630E-02   -0.37112E-03  1768   0.477E-01    0.163E+00
DAV:  37    -0.299482007383E+03    0.19921E-02   -0.34685E-03  1576   0.461E-01    0.157E+00
DAV:  38    -0.299480099639E+03    0.19077E-02   -0.39465E-03  1704   0.445E-01    0.151E+00
DAV:  39    -0.299478176675E+03    0.19230E-02   -0.25649E-03  1552   0.449E-01    0.145E+00
DAV:  40    -0.299476339803E+03    0.18369E-02   -0.31383E-03  1584   0.434E-01    0.140E+00
DAV:  41    -0.299474588850E+03    0.17510E-02   -0.26539E-03  1528   0.431E-01    0.133E+00
DAV:  42    -0.299473001830E+03    0.15870E-02   -0.30748E-03  1568   0.395E-01    0.128E+00
DAV:  43    -0.299471548585E+03    0.14532E-02   -0.27487E-03  1464   0.398E-01    0.122E+00
DAV:  44    -0.299470190132E+03    0.13585E-02   -0.21356E-03  1456   0.379E-01    0.117E+00
DAV:  45    -0.299468913096E+03    0.12770E-02   -0.18157E-03  1320   0.383E-01    0.111E+00
DAV:  46    -0.299467735716E+03    0.11774E-02   -0.17404E-03  1320   0.359E-01    0.106E+00
DAV:  47    -0.299466664019E+03    0.10717E-02   -0.16971E-03  1328   0.356E-01    0.101E+00
DAV:  48    -0.299465748809E+03    0.91521E-03   -0.21711E-03  1264   0.331E-01    0.959E-01
DAV:  49    -0.299464941931E+03    0.80688E-03   -0.17573E-03  1192   0.343E-01    0.912E-01
DAV:  50    -0.299464251079E+03    0.69085E-03   -0.18527E-03  1256   0.329E-01    0.867E-01
DAV:  51    -0.299463621411E+03    0.62967E-03   -0.12389E-03  1264   0.328E-01    0.819E-01
DAV:  52    -0.299463090643E+03    0.53077E-03   -0.13784E-03  1216   0.308E-01    0.780E-01
DAV:  53    -0.299462649355E+03    0.44129E-03   -0.13355E-03  1208   0.317E-01    0.742E-01
DAV:  54    -0.299462312631E+03    0.33672E-03   -0.16196E-03  1192   0.301E-01    0.706E-01
DAV:  55    -0.299462007169E+03    0.30546E-03   -0.84875E-04  1080   0.307E-01    0.671E-01
DAV:  56    -0.299461757776E+03    0.24939E-03   -0.99262E-04  1144   0.287E-01    0.638E-01
DAV:  57    -0.299461526263E+03    0.23151E-03   -0.60135E-04  1088   0.291E-01    0.606E-01
DAV:  58    -0.299461398467E+03    0.12780E-03   -0.13466E-03  1232   0.283E-01    0.574E-01
DAV:  59    -0.299461332261E+03    0.66206E-04   -0.11566E-03  1112   0.277E-01
   1 F= -.29946133E+03 E0= -.29946133E+03  d E =-.196254E-16  mag=     8.0000
```

```
* Integrated atomic properties
# Integrable properties 1 to 4
# Id   cp   ncp   Name  Z   mult     Volume            Pop             Lap          electrons
  1    1    1      Cl   17  --   1.89005855E+02  1.70619629E+01  7.17614286E-01  7.56071758E+00
  2    2    2      Cl   17  --   1.95025719E+02  1.76827320E+01  5.45687680E-01  7.64302692E+00
  3    3    3      Cl   17  --   1.91947548E+02  1.73568484E+01  5.59413565E-01  7.62665546E+00
  4    4    4      Cl   17  --   1.92579142E+02  1.75137091E+01 -9.11006634E-01  7.61489548E+00
  5    5    5      Cl   17  --   1.86213246E+02  1.71999326E+01 -3.01038150E+00  7.58061933E+00
  6    6    6      Cl   17  --   1.89056282E+02  1.85841587E+01  2.13108234E+00  7.58869097E+00
  7    7    7      Cl   17  --   1.80949897E+02  1.74756874E+01 -1.16956961E-01  7.68264495E+00
  8    8    8      Cl   17  --   1.94264023E+02  1.71296218E+01  2.79106339E-01  7.61987477E+00
  9    9    9      Cl   17  --   1.86018614E+02  1.71161765E+01  4.61714623E-02  7.57905382E+00
  10   10   10     Cl   17  --   1.78359815E+02  1.72047275E+01  3.85737330E+00  7.67394988E+00
  11   11   11     Cl   17  --   1.80761515E+02  1.74584664E+01  1.70499415E+00  7.68228313E+00
  12   12   12     Cl   17  --   1.90661127E+02  1.73855263E+01  2.28050949E+00  7.56391626E+00
  13   13   13     Cl   17  --   1.86471213E+02  1.85953188E+01  3.19689474E+00  7.56153440E+00
  14   14   14     Cl   17  --   1.97816219E+02  1.72586967E+01  6.12400657E-01  7.61677681E+00
  15   15   15     Cl   17  --   1.86169535E+02  1.71068643E+01  9.82437097E-01  7.58670575E+00
  16   16   16     Cl   17  --   1.82154217E+02  1.72331636E+01  1.67064916E-01  7.67780726E+00
  17   17   17     Cl   17  --   1.85982197E+02  1.72376105E+01  4.85856236E-01  7.55796895E+00
  18   18   18     Cl   17  --   1.86287200E+02  1.71084360E+01  2.95645216E-01  7.57450128E+00
  19   19   19     Cl   17  --   1.98006738E+02  1.70863159E+01  1.62303922E+00  7.63062614E+00
  20   20   20     Cl   17  --   1.86236325E+02  1.73069121E+01 -1.67976390E+00  7.58477474E+00
  21   21   21     Cl   17  --   1.91915326E+02  1.73609015E+01 -3.77695287E-01  7.57796165E+00
  22   22   22     Cl   17  --   1.86151141E+02  1.90543459E+01  8.41769270E-01  7.58730853E+00
  23   23   23     Cl   17  --   1.88542469E+02  1.81014885E+01 -1.40429318E+00  7.58570491E+00
  24   24   24     Cl   17  --   1.92361540E+02  1.71307285E+01 -5.50625698E-02  7.61631213E+00
  25   25   25     Cl   17  --   1.85985906E+02  1.79593741E+01 -3.51246648E+00  7.57860692E+00
  26   26   26     Cl   17  --   1.91941420E+02  1.87011001E+01 -1.11711173E+00  7.63723441E+00
  27   27   27     Cl   17  --   1.78767025E+02  1.72422574E+01  9.13478582E-01  7.68247275E+00
  28   28   28     Cl   17  --   1.92320672E+02  1.73932062E+01 -1.09124206E+00  7.57379950E+00
  29   29   29     Cl   17  --   1.80718716E+02  1.79291335E+01  6.83338060E-01  7.67287224E+00
  30   30   30     Cl   17  --   1.79404629E+02  1.74632341E+01 -6.21466717E-01  7.68198870E+00
  31   31   31     Cl   17  --   1.86848583E+02  1.72779657E+01  1.85882135E+00  7.58752907E+00
  32   32   32     Cl   17  --   1.81450714E+02  1.75968701E+01 -2.86127872E+00  7.67513459E+00
  33   33   33     V    23  --   6.27350778E+01  2.03276231E+01  7.42418892E-01  1.12140086E+01
  34   34   34     V    23  --   6.29558072E+01  2.03656849E+01 -6.02051240E-01  1.12054178E+01
  35   35   35     V    23  --   6.26438929E+01  2.03363063E+01  1.40037353E+00  1.12143473E+01
  36   36   36     V    23  --   6.30390243E+01  2.16172242E+01 -7.64320344E-01  1.12072164E+01
  37   37   37     Mn   25  --   7.43703564E+01  2.61131696E+01 -3.15785178E+00  1.35614759E+01
  38   38   38     Mn   25  --   7.40303962E+01  2.84487756E+01 -4.75647509E+00  1.35627083E+01
  39   39   39     Mn   25  --   7.43198892E+01  2.32349447E+01 -8.41676930E-01  1.35614400E+01
  40   40   40     Mn   25  --   7.40929719E+01  2.35704474E+01 -6.90131362E-01  1.35624629E+01
  41   41   41     Fe   26  --   6.15727971E+01  2.59476240E+01  1.71233233E+00  1.43127874E+01
  42   42   42     Fe   26  --   6.17592082E+01  2.37407261E+01 -5.99080967E-01  1.43106276E+01
  43   43   43     Fe   26  --   6.15612851E+01  2.34644173E+01  7.71173360E-01  1.43126702E+01
  44   44   44     Fe   26  --   6.17097183E+01  2.35972439E+01 -2.38682608E-01  1.43108957E+01
------------------------------------------------------------------------------------------------
  Sum                            6.79516499E+03  8.42077660E+02 -3.47244455E-12  4.00000007E+02
```

The error bar is the root of the sum of the squares of the two changes in each element's mean. It covers the settings and the choice between these two functionals, and not the choice of how to divide space.

| Element | First run (e) | Lighter settings (e) | HSE06 (e) | ± |
| --- | --- | --- | --- | --- |
| Mn | +1.440 | +1.446 | +1.438 | 0.010 |
| V | +1.782 | +1.787 | +1.790 | 0.006 |
| Fe | +1.691 | +1.694 | +1.688 | 0.007 |
| Cl | -0.614 | -0.616 | -0.614 | 0.002 |

Hirshfeld's rule divides space otherwise. It shares the density at each point among the atoms in proportion to their free, neutral densities, and usually gives smaller charges. Here it was applied to the smooth valence density of the first run.

```
* Integrated atomic properties
# Integrable properties 1 to 4
# Id   cp   ncp   Name  Z   mult     Volume            Pop             Lap          electrons
  1    1    1      Cl   17  --   1.63962608E+02  1.73861906E+01 -7.32470349E-01  7.11296246E+00
  2    2    2      Cl   17  --   1.63262846E+02  1.71067478E+01 -9.05440090E-01  7.13041869E+00
  3    3    3      Cl   17  --   1.61854637E+02  1.74317666E+01 -8.79707448E-01  7.11689811E+00
  4    4    4      Cl   17  --   1.63900436E+02  1.70395564E+01 -7.86210387E-01  7.14334995E+00
  5    5    5      Cl   17  --   1.60160963E+02  1.71285359E+01 -8.02299772E-01  7.11275582E+00
  6    6    6      Cl   17  --   1.61001950E+02  1.68061966E+01 -8.83374560E-01  7.08232195E+00
  7    7    7      Cl   17  --   1.48087945E+02  1.67355718E+01 -1.08811326E+00  7.08596629E+00
  8    8    8      Cl   17  --   1.65583327E+02  1.69886238E+01 -7.89311517E-01  7.14865424E+00
  9    9    9      Cl   17  --   1.59695319E+02  1.71139823E+01 -8.30625433E-01  7.09961380E+00
  10   10   10     Cl   17  --   1.47644598E+02  1.68748786E+01 -1.02529704E+00  7.09942449E+00
  11   11   11     Cl   17  --   1.47818220E+02  1.75103179E+01 -1.09973828E+00  7.08261940E+00
  12   12   12     Cl   17  --   1.65374594E+02  1.70020261E+01 -7.31688002E-01  7.11745999E+00
  13   13   13     Cl   17  --   1.62633033E+02  1.69765040E+01 -7.24788550E-01  7.11490826E+00
  14   14   14     Cl   17  --   1.69120049E+02  1.73185372E+01 -7.78100426E-01  7.14671213E+00
  15   15   15     Cl   17  --   1.58470554E+02  1.69687829E+01 -8.93394300E-01  7.07848738E+00
  16   16   16     Cl   17  --   1.50103287E+02  1.74214552E+01 -1.03300143E+00  7.10400694E+00
  17   17   17     Cl   17  --   1.62396438E+02  1.72047894E+01 -7.20923064E-01  7.11159725E+00
  18   18   18     Cl   17  --   1.60047385E+02  1.68048428E+01 -8.26483405E-01  7.09093793E+00
  19   19   19     Cl   17  --   1.66780955E+02  1.70192143E+01 -8.89129661E-01  7.11901049E+00
  20   20   20     Cl   17  --   1.60437134E+02  1.68443346E+01 -8.25017150E-01  7.11024508E+00
  21   21   21     Cl   17  --   1.65975975E+02  1.72354227E+01 -7.94638941E-01  7.11107262E+00
  22   22   22     Cl   17  --   1.58458274E+02  1.69995584E+01 -8.97389702E-01  7.07900381E+00
  23   23   23     Cl   17  --   1.60602842E+02  1.70746968E+01 -8.92045935E-01  7.08098687E+00
  24   24   24     Cl   17  --   1.63733326E+02  1.73446146E+01 -7.90381374E-01  7.14484415E+00
  25   25   25     Cl   17  --   1.60043983E+02  1.67912878E+01 -8.26679852E-01  7.10001671E+00
  26   26   26     Cl   17  --   1.61268704E+02  1.75622221E+01 -8.96782482E-01  7.12657358E+00
  27   27   27     Cl   17  --   1.46174080E+02  1.74214045E+01 -1.11263066E+00  7.07946225E+00
  28   28   28     Cl   17  --   1.65573216E+02  1.67820765E+01 -8.20902447E-01  7.09113332E+00
  29   29   29     Cl   17  --   1.48863184E+02  1.69901072E+01 -1.02584190E+00  7.09874346E+00
  30   30   30     Cl   17  --   1.46583831E+02  1.69423741E+01 -1.08637937E+00  7.08457179E+00
  31   31   31     Cl   17  --   1.60833774E+02  1.69456184E+01 -8.22820199E-01  7.11348563E+00
  32   32   32     Cl   17  --   1.49532265E+02  1.67934631E+01 -1.02478680E+00  7.10293135E+00
  33   33   33     V    23  --   1.47231937E+02  2.47169772E+01  2.73772390E+00  1.27588990E+01
  34   34   34     V    23  --   1.51063668E+02  2.25090482E+01  2.83371159E+00  1.27583310E+01
  35   35   35     V    23  --   1.47230905E+02  2.23747076E+01  2.77020033E+00  1.27600385E+01
  36   36   36     V    23  --   1.51098669E+02  2.22418063E+01  2.83896304E+00  1.27600912E+01
  37   37   37     Mn   25  --   1.49296181E+02  2.40459285E+01  2.21754820E+00  1.47743515E+01
  38   38   38     Mn   25  --   1.47785897E+02  2.42300105E+01  2.17797414E+00  1.47671399E+01
  39   39   39     Mn   25  --   1.48927614E+02  2.49392688E+01  2.21334811E+00  1.47747394E+01
  40   40   40     Mn   25  --   1.47997260E+02  2.47618256E+01  2.17367368E+00  1.47659755E+01
  41   41   41     Fe   26  --   1.28914006E+02  2.49834040E+01  2.07036790E+00  1.56192283E+01
  42   42   42     Fe   26  --   1.30346996E+02  2.57260824E+01  2.06742720E+00  1.56097265E+01
  43   43   43     Fe   26  --   1.28904674E+02  2.53067415E+01  2.06777443E+00  1.56193229E+01
  44   44   44     Fe   26  --   1.30387460E+02  2.56032396E+01  2.06768127E+00  1.56109798E+01
------------------------------------------------------------------------------------------------
  Sum                            6.79516499E+03  8.38004741E+02 -9.88480409E-11  4.00000000E+02
```

critic2 took 31.2 s, reading the grids included, with 16 threads (AMD EPYC).

| Element | Valence | Mean N | Hirshfeld charge (e) | Bader charge (e) |
| --- | --- | --- | --- | --- |
| Mn | 15 | 14.771 | +0.229 | +1.440 |
| V | 13 | 12.759 | +0.241 | +1.782 |
| Fe | 16 | 15.615 | +0.385 | +1.691 |
| Cl | 7 | 7.107 | -0.107 | -0.614 |

The nominal charges are oxidation states that were assumed with the composition, and not calculated, so they need not be this structure's. Against them the mean Bader charges are Mn +1.44 for +2 (72%), V +1.78 for +4 (45%), Fe +1.69 for +2 (85%) and Cl -0.61 for -1 (61%).

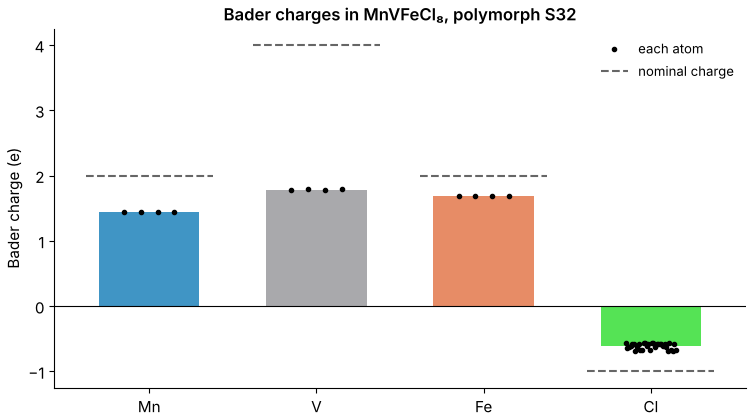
The Bader charge of each atom (dots) and each element's mean (bars), with the assumed nominal charges (dashed).

Neighbours are pairs with no third atom in the sphere that they span, and within 1.2 times either atom's nearest distance, with each distance scaled by the two covalent radii. A contact with under a fifth of the density of the densest one between the same elements is left out, as is one whose line dips twice. Along each pair's straight line the density of all electrons was interpolated, and its least value found. That lies close to the bond critical point of an unbent bond. It is low where closed shells touch, and higher where electrons are shared. Its place divides the distance into two radii.

| Pair | Distance (Å) | In the cell | Least density (e/Å³) | First radius (Å) | Second radius (Å) |
| --- | --- | --- | --- | --- | --- |
| Fe3–Cl4 | 2.342 | 1 | 0.472 | 1.05 | 1.29 |
| Fe1–Cl24 | 2.347 | 1 | 0.468 | 1.06 | 1.29 |
| Fe1–Cl13 | 2.347 | 1 | 0.467 | 1.06 | 1.29 |
| Fe3–Cl12 | 2.347 | 1 | 0.466 | 1.06 | 1.29 |
| Fe1–Cl14 | 2.349 | 1 | 0.466 | 1.06 | 1.29 |
| Fe3–Cl8 | 2.349 | 1 | 0.466 | 1.06 | 1.29 |
| Fe1–Cl1 | 2.353 | 1 | 0.461 | 1.06 | 1.29 |
| Fe2–Cl5 | 2.357 | 1 | 0.458 | 1.06 | 1.30 |
| Fe4–Cl21 | 2.358 | 1 | 0.458 | 1.06 | 1.30 |
| Fe3–Cl17 | 2.359 | 1 | 0.455 | 1.06 | 1.30 |
| Fe4–Cl25 | 2.364 | 1 | 0.448 | 1.06 | 1.30 |
| Fe2–Cl9 | 2.369 | 1 | 0.444 | 1.07 | 1.30 |
| Fe4–Cl17 | 2.381 | 1 | 0.432 | 1.07 | 1.31 |
| Fe2–Cl20 | 2.386 | 1 | 0.428 | 1.07 | 1.31 |
| Fe4–Cl31 | 2.396 | 1 | 0.419 | 1.08 | 1.32 |
| Fe2–Cl1 | 2.398 | 1 | 0.416 | 1.08 | 1.32 |
| Fe2–Cl13 | 2.408 | 1 | 0.408 | 1.08 | 1.32 |
| Fe2–Cl28 | 2.414 | 1 | 0.405 | 1.09 | 1.33 |
| Fe4–Cl18 | 2.414 | 1 | 0.405 | 1.09 | 1.33 |
| Fe4–Cl12 | 2.417 | 1 | 0.400 | 1.09 | 1.33 |
| Fe3–Cl29 | 2.471 | 1 | 0.356 | 1.11 | 1.36 |
| Fe1–Cl32 | 2.479 | 1 | 0.350 | 1.12 | 1.36 |
| Fe1–Cl10 | 2.483 | 1 | 0.346 | 1.12 | 1.37 |
| Fe3–Cl16 | 2.488 | 1 | 0.343 | 1.12 | 1.37 |
| V3–Cl23 | 2.323 | 1 | 0.478 | 1.05 | 1.28 |
| V1–Cl15 | 2.324 | 1 | 0.476 | 1.05 | 1.28 |
| V4–Cl22 | 2.324 | 1 | 0.477 | 1.05 | 1.28 |
| V2–Cl6 | 2.325 | 1 | 0.475 | 1.05 | 1.28 |
| V1–Cl3 | 2.337 | 1 | 0.466 | 1.05 | 1.29 |
| V3–Cl19 | 2.343 | 1 | 0.460 | 1.05 | 1.29 |
| V4–Cl18 | 2.349 | 1 | 0.451 | 1.06 | 1.29 |
| V2–Cl28 | 2.351 | 1 | 0.448 | 1.06 | 1.29 |
| V3–Cl26 | 2.351 | 1 | 0.453 | 1.06 | 1.29 |
| V1–Cl2 | 2.356 | 1 | 0.448 | 1.06 | 1.30 |
| V4–Cl31 | 2.397 | 1 | 0.407 | 1.05 | 1.34 |
| V2–Cl20 | 2.402 | 1 | 0.402 | 1.06 | 1.35 |
| V2–Cl9 | 2.404 | 1 | 0.399 | 1.06 | 1.35 |
| V4–Cl25 | 2.405 | 1 | 0.396 | 1.06 | 1.35 |
| V3–Cl22 | 2.409 | 1 | 0.372 | 1.06 | 1.35 |
| V2–Cl5 | 2.413 | 1 | 0.375 | 1.06 | 1.35 |
| V1–Cl6 | 2.414 | 1 | 0.369 | 1.06 | 1.35 |
| V2–Cl15 | 2.416 | 1 | 0.373 | 1.06 | 1.35 |
| V4–Cl21 | 2.416 | 1 | 0.374 | 1.06 | 1.35 |
| V4–Cl23 | 2.423 | 1 | 0.365 | 1.07 | 1.36 |
| V1–Cl11 | 2.444 | 1 | 0.358 | 1.08 | 1.37 |
| V3–Cl30 | 2.445 | 1 | 0.341 | 1.08 | 1.37 |
| V1–Cl7 | 2.447 | 1 | 0.339 | 1.08 | 1.37 |
| V3–Cl27 | 2.450 | 1 | 0.354 | 1.08 | 1.37 |
| Mn4–Cl26 | 2.438 | 1 | 0.364 | 1.10 | 1.34 |
| Mn2–Cl2 | 2.442 | 1 | 0.360 | 1.10 | 1.34 |
| Mn1–Cl14 | 2.444 | 1 | 0.361 | 1.10 | 1.34 |
| Mn3–Cl4 | 2.446 | 1 | 0.359 | 1.10 | 1.35 |
| Mn1–Cl24 | 2.447 | 1 | 0.359 | 1.10 | 1.35 |
| Mn3–Cl8 | 2.448 | 1 | 0.358 | 1.10 | 1.35 |
| Mn2–Cl3 | 2.449 | 1 | 0.357 | 1.10 | 1.35 |
| Mn4–Cl19 | 2.452 | 1 | 0.354 | 1.10 | 1.35 |
| Mn1–Cl10 | 2.503 | 1 | 0.317 | 1.13 | 1.38 |
| Mn1–Cl32 | 2.507 | 1 | 0.314 | 1.13 | 1.38 |
| Mn3–Cl16 | 2.507 | 1 | 0.315 | 1.13 | 1.38 |
| Mn4–Cl30 | 2.509 | 1 | 0.313 | 1.13 | 1.38 |
| Mn2–Cl7 | 2.510 | 1 | 0.313 | 1.13 | 1.38 |
| Mn3–Cl29 | 2.511 | 1 | 0.311 | 1.13 | 1.38 |
| Mn4–Cl27 | 2.515 | 1 | 0.308 | 1.13 | 1.38 |
| Mn2–Cl11 | 2.521 | 1 | 0.304 | 1.13 | 1.39 |
| Mn2–Cl10 | 2.568 | 1 | 0.276 | 1.16 | 1.41 |
| Mn4–Cl16 | 2.588 | 1 | 0.266 | 1.16 | 1.42 |
| Mn4–Cl29 | 2.590 | 1 | 0.264 | 1.17 | 1.42 |
| Mn1–Cl7 | 2.593 | 1 | 0.262 | 1.17 | 1.43 |
| Mn3–Cl30 | 2.593 | 1 | 0.263 | 1.17 | 1.43 |
| Mn2–Cl32 | 2.597 | 1 | 0.261 | 1.17 | 1.43 |
| Mn3–Cl27 | 2.605 | 1 | 0.256 | 1.17 | 1.43 |
| Mn1–Cl11 | 2.621 | 1 | 0.248 | 1.18 | 1.44 |

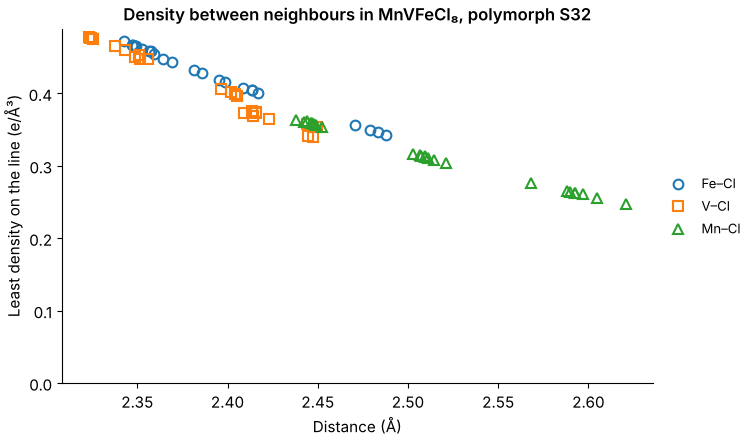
The least electron density on the straight line between each pair of neighbours, against their distance.

This is the density in e/Å³ along the densest contact of each pair of elements, against the share of the way from the first atom to the second.

| Share | Fe–Cl, 2.34 Å | V–Cl, 2.32 Å | Mn–Cl, 2.44 Å |
| --- | --- | --- | --- |
| 0.15 | 20.9 | 11.9 | 17 |
| 0.20 | 9.97 | 7.44 | 8.32 |
| 0.25 | 4.15 | 3.73 | 3.51 |
| 0.30 | 1.76 | 1.74 | 1.49 |
| 0.35 | 0.865 | 0.872 | 0.709 |
| 0.40 | 0.548 | 0.547 | 0.43 |
| 0.45 | 0.472 | 0.478 | 0.364 |
| 0.50 | 0.516 | 0.535 | 0.404 |
| 0.55 | 0.645 | 0.678 | 0.522 |
| 0.60 | 0.856 | 0.902 | 0.723 |
| 0.65 | 1.16 | 1.21 | 1.02 |
| 0.70 | 1.54 | 1.6 | 1.42 |
| 0.75 | 1.93 | 1.99 | 1.85 |
| 0.80 | 2.54 | 2.62 | 2.37 |
| 0.85 | 7.18 | 7.49 | 5.95 |

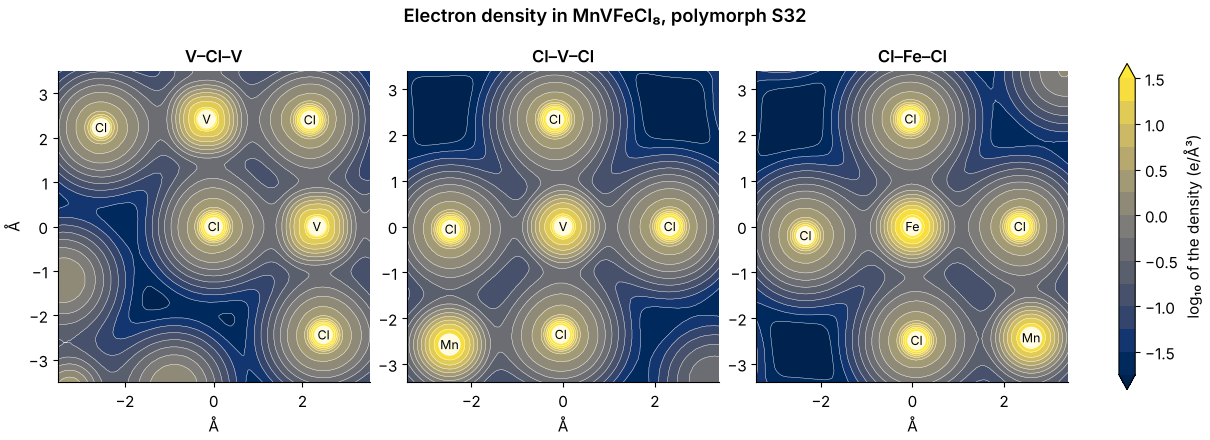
The density of all electrons in planes through V–Cl–V, Cl–V–Cl and Cl–Fe–Cl, with contours a quarter of a decade apart. Atoms within 0.35 Å of a plane are labelled.

The electron localisation function, ELF, is near 1 where electrons pair, 0.5 in a uniform gas, and near 0 between closed shells. It was found from the smooth valence orbitals, as the mean of the two spins', on a grid of 40×80×90 points, so it is only qualitative near a nucleus, and means nothing inside the cores. These are its values along the same lines.

| Share | Fe–Cl | V–Cl | Mn–Cl |
| --- | --- | --- | --- |
| 0.25 | 0.57 | 0.70 | 0.64 |
| 0.30 | 0.38 | 0.50 | 0.40 |
| 0.35 | 0.21 | 0.24 | 0.18 |
| 0.40 | 0.18 | 0.14 | 0.11 |
| 0.45 | 0.30 | 0.23 | 0.22 |
| 0.50 | 0.51 | 0.50 | 0.46 |
| 0.55 | 0.71 | 0.75 | 0.67 |
| 0.60 | 0.83 | 0.85 | 0.81 |
| 0.65 | 0.86 | 0.87 | 0.86 |
| 0.70 | 0.86 | 0.86 | 0.87 |
| 0.75 | 0.81 | 0.82 | 0.84 |

| Pair | Mean ELF where the density is least |
| --- | --- |
| Fe–Cl | 0.30 |
| V–Cl | 0.18 |
| Mn–Cl | 0.20 |

Its maxima above 0.6 that lie over 0.45 Å from every nucleus mark bonding pairs, lone pairs, or the closed outer shell of an anion or a cation. One this close to a heavy atom can lie inside its core. In a void with almost no density the function is unreliable. Those over 0.5 Å beyond the nearest atom's covalent radius aren't listed. This is the highest beside each site.

| Nearest site | ELF | Fractional position | Distance (Å) | Next nearest | Its distance (Å) |
| --- | --- | --- | --- | --- | --- |
| Cl6 | 0.91 | 0.900 0.362 0.722 | 0.77 | V2 | 2.74 |
| Cl20 | 0.91 | 0.250 0.612 0.344 | 0.81 | Fe2 | 2.79 |
| Cl13 | 0.91 | 0.900 0.600 0.267 | 0.80 | Fe1 | 2.73 |
| Cl25 | 0.91 | 0.550 0.812 0.278 | 0.78 | Fe4 | 2.68 |
| Cl12 | 0.91 | 0.975 0.100 0.956 | 0.80 | Fe3 | 2.71 |
| Cl31 | 0.91 | 0.400 0.162 0.089 | 0.76 | V4 | 2.72 |
| Cl9 | 0.91 | 0.475 0.312 0.589 | 0.78 | Fe2 | 2.67 |
| Cl17 | 0.91 | 0.650 0.812 0.067 | 0.74 | Fe4 | 2.72 |
| Cl22 | 0.91 | 0.150 0.812 0.433 | 0.74 | V4 | 2.74 |
| Cl7 | 0.91 | 0.250 0.675 0.856 | 0.76 | V1 | 2.89 |
| Cl10 | 0.91 | 0.750 0.675 0.000 | 0.80 | Fe1 | 2.88 |
| Cl30 | 0.91 | 0.325 0.175 0.544 | 0.76 | V3 | 2.89 |
| Cl2 | 0.91 | 0.750 0.612 0.711 | 0.79 | V1 | 2.78 |
| Cl26 | 0.91 | 0.825 0.112 0.400 | 0.79 | V3 | 2.78 |
| Cl29 | 0.91 | 0.825 0.175 0.689 | 0.78 | Fe3 | 2.84 |
| Cl11 | 0.91 | 0.025 0.300 0.989 | 0.82 | V1 | 2.91 |
| Cl1 | 0.91 | 0.600 0.312 0.378 | 0.79 | Fe1 | 2.68 |
| Cl28 | 0.91 | 0.800 0.675 0.467 | 0.77 | V2 | 2.87 |
| Cl18 | 0.91 | 0.875 0.175 0.156 | 0.78 | V4 | 2.87 |
| Cl23 | 0.91 | 0.475 0.112 0.322 | 0.80 | V3 | 2.76 |
| Cl32 | 0.91 | 0.525 0.300 0.133 | 0.79 | Fe1 | 2.99 |
| Cl27 | 0.91 | 0.100 0.800 0.678 | 0.83 | Cl15 | 2.89 |
| Cl16 | 0.91 | 0.600 0.800 0.822 | 0.80 | Cl10 | 2.96 |
| Cl15 | 0.91 | 0.250 0.675 0.611 | 0.81 | V1 | 2.84 |
| Cl5 | 0.91 | 0.975 0.312 0.533 | 0.77 | V2 | 2.69 |
| Cl21 | 0.91 | 0.125 0.862 0.133 | 0.74 | V4 | 2.78 |
| Cl3 | 0.91 | 0.525 0.350 0.811 | 0.81 | V1 | 2.77 |
| Cl24 | 0.91 | 0.025 0.362 0.278 | 0.78 | Fe1 | 2.70 |
| Cl19 | 0.91 | 0.600 0.850 0.500 | 0.79 | V3 | 2.76 |
| Cl8 | 0.91 | 0.100 0.862 0.967 | 0.77 | Fe3 | 2.71 |
| Cl4 | 0.91 | 0.325 0.125 0.867 | 0.80 | Fe3 | 2.81 |
| Cl14 | 0.91 | 0.250 0.625 0.178 | 0.79 | Fe1 | 2.81 |
| V4 | 0.83 | 0.300 0.988 0.256 | 0.54 | Cl25 | 2.00 |
| V2 | 0.83 | 0.175 0.450 0.556 | 0.53 | Cl9 | 2.03 |
| V1 | 0.83 | 0.200 0.525 0.789 | 0.53 | Cl15 | 2.02 |
| V3 | 0.82 | 0.200 0.950 0.511 | 0.53 | Cl27 | 2.05 |
| Mn3 | 0.72 | 0.250 0.012 0.722 | 0.45 | Cl30 | 2.14 |
| Mn1 | 0.72 | 0.125 0.462 0.056 | 0.45 | Cl11 | 2.18 |
| Mn4 | 0.72 | 0.700 0.962 0.644 | 0.46 | Cl16 | 2.14 |
| Mn2 | 0.72 | 0.575 0.512 0.911 | 0.48 | Cl7 | 2.03 |
| Fe2 | 0.68 | 0.625 0.462 0.467 | 0.45 | Cl9 | 1.92 |

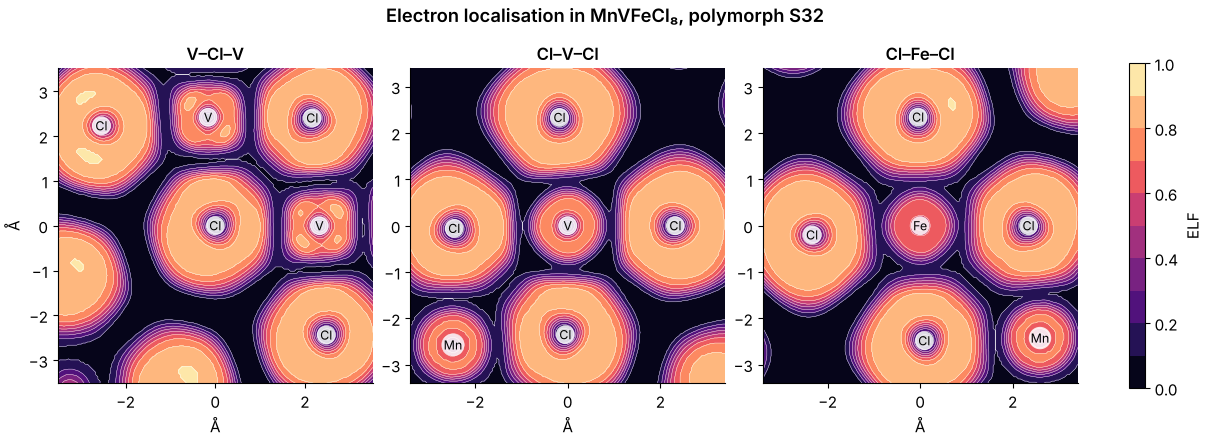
The electron localisation function of the valence electrons in planes through V–Cl–V, Cl–V–Cl and Cl–Fe–Cl. Atoms within 0.35 Å of a plane are labelled, and values inside their cores mean nothing. Any specks or ragged edges where the density is low are numerical noise.

VASP averages an electron's electrostatic energy in the smooth density over a small sphere round each nucleus. Between atoms of one element, a lower energy tends to bind the core electrons more tightly. It isn't a core level, which also feels exchange and correlation, and the true shape of the atom's own shells inside its sphere. So calculated core levels can split by more or less. These are VASP's values in eV, with the atoms in order of atomic number.

```
 average (electrostatic) potential at core
       1-150.7899       2-150.4405       3-150.5097       4-150.4085       5-150.6686
       6-150.8378       7-150.9237       8-150.3976       9-150.7933      10-150.8992
      11-150.9711      12-150.7838      13-150.7649      14-150.3778      15-150.8374
      16-150.8927      17-150.7933      18-150.9071      19-150.5066      20-150.6998
      21-150.6619      22-150.8297      23-150.8343      24-150.3836      25-150.7898
      26-150.4034      27-150.9754      28-150.8686      29-150.9106      30-150.8876
      31-150.7246      32-150.8885      33-104.0943      34-104.1611      35-104.0628
      36-104.1561      37 -95.8438      38 -95.8825      39 -95.8521      40 -95.8719
      41 -96.3968      42 -96.4396      43 -96.4094      44 -96.4455
```

| Site | Energy at the core (eV) | Below the element's mean (eV) | Madelung potential of the Bader charges (V) | Of the nominal charges (V) |
| --- | --- | --- | --- | --- |
| Mn1 | -95.844 | -0.02 | -10.40 | -17.22 |
| Mn2 | -95.882 | +0.02 | -10.33 | -13.35 |
| Mn3 | -95.852 | -0.01 | -10.30 | -15.90 |
| Mn4 | -95.872 | +0.01 | -10.31 | -12.21 |
| V1 | -104.094 | -0.02 | -13.40 | -23.89 |
| V2 | -104.161 | +0.04 | -13.57 | -26.11 |
| V3 | -104.063 | -0.06 | -13.43 | -23.59 |
| V4 | -104.156 | +0.04 | -13.62 | -27.37 |
| Fe1 | -96.397 | -0.03 | -12.99 | -21.68 |
| Fe2 | -96.440 | +0.02 | -12.99 | -18.16 |
| Fe3 | -96.409 | -0.01 | -12.92 | -21.11 |
| Fe4 | -96.445 | +0.02 | -13.05 | -19.43 |
| Cl1 | -150.790 | +0.06 | +5.94 | +5.74 |
| Cl2 | -150.440 | -0.29 | +6.63 | +15.57 |
| Cl3 | -150.510 | -0.22 | +6.32 | +13.62 |
| Cl4 | -150.409 | -0.32 | +6.14 | +6.20 |
| Cl5 | -150.669 | -0.06 | +6.33 | +10.50 |
| Cl6 | -150.838 | +0.11 | +6.47 | +16.65 |
| Cl7 | -150.924 | +0.19 | +8.22 | +14.31 |
| Cl8 | -150.398 | -0.33 | +6.28 | +4.84 |
| Cl9 | -150.793 | +0.06 | +6.30 | +12.26 |
| Cl10 | -150.899 | +0.17 | +7.88 | +7.51 |
| Cl11 | -150.971 | +0.24 | +7.92 | +13.68 |
| Cl12 | -150.784 | +0.05 | +5.90 | +5.32 |
| Cl13 | -150.765 | +0.03 | +5.91 | +3.95 |
| Cl14 | -150.378 | -0.35 | +5.99 | +3.51 |
| Cl15 | -150.837 | +0.11 | +6.51 | +18.93 |
| Cl16 | -150.893 | +0.16 | +7.96 | +9.60 |
| Cl17 | -150.793 | +0.06 | +5.94 | +3.31 |
| Cl18 | -150.907 | +0.18 | +6.19 | +11.56 |
| Cl19 | -150.507 | -0.22 | +6.28 | +15.90 |
| Cl20 | -150.700 | -0.03 | +6.13 | +10.31 |
| Cl21 | -150.662 | -0.07 | +5.98 | +7.93 |
| Cl22 | -150.830 | +0.10 | +6.46 | +17.92 |
| Cl23 | -150.834 | +0.10 | +6.38 | +16.23 |
| Cl24 | -150.384 | -0.35 | +6.10 | +5.84 |
| Cl25 | -150.790 | +0.06 | +6.13 | +11.09 |
| Cl26 | -150.403 | -0.33 | +6.45 | +14.04 |
| Cl27 | -150.975 | +0.25 | +8.13 | +16.28 |
| Cl28 | -150.869 | +0.14 | +6.02 | +13.18 |
| Cl29 | -150.911 | +0.18 | +7.86 | +9.62 |
| Cl30 | -150.888 | +0.16 | +8.10 | +14.56 |
| Cl31 | -150.725 | -0.01 | +6.17 | +9.60 |
| Cl32 | -150.888 | +0.16 | +7.73 | +8.69 |

The Madelung potentials are Ewald sums over point charges at the other nuclei. A higher one binds electrons more tightly, but it leaves out the atom's own charge and the shapes of its neighbours, so it need not follow small shifts. Their energy, E = ½ Σ qV, is -4.26 eV per atom with the Bader charges and -11.71 with the nominal ones.

## Thermal expansion and heat capacity of polymorph S32

The phonons here are calculated in the learned interatomic potential that was used for the structure search.

A harmonic crystal doesn't expand. A real one does because its frequencies change with strain, so that straining it can lower the phonons' free energy at the cost of some elastic energy. Two routes are taken. The first expands to first order about the static structure, which gives every direction. The second finds the least of the free energy over several volumes, which also gives the bulk modulus against temperature, but it keeps the static shape of the cell at each volume. Neither includes the change of frequency that the phonons' own amplitudes bring.

### Polymorph S32

The structure (P1, 44 atoms) was taken from DFT and relaxed again in the learned potential, since phonons need a structure at rest in the forces that are used. Its volume went from 22.885 to 22.806 Å³ per atom, a change of −0.3%, and the furthest that an atom moved within the cell was 0.075 Å. The conventional cell is then a = 6.192, b = 12.741 and c = 14.067 Å, with α = 65.3°, β = 89.8° and γ = 85.0°.

The force constants come from moving each of the 44 atoms of the primitive cell by ±0.02 Å along three axes, in a supercell of 1848 atoms whose shortest repeat is 37.0 Å. On a mesh of 12×6×6 wave vectors, which avoids Γ, the frequencies reach 11.36 THz and average 5.64 THz. The lowest is 0.16 THz, so none is imaginary.

The mesh's modes are spread as follows, per atom of the crystal. Each mode is divided among the elements by their shares of its kinetic energy.

| Frequency (THz) | All | Cl | V | Mn | Fe |
| --- | --- | --- | --- | --- | --- |
| 0.00 to 0.38 | 0.0016 | 0.0010 | 0.0002 | 0.0002 | 0.0002 |
| 0.38 to 0.76 | 0.0130 | 0.0083 | 0.0014 | 0.0017 | 0.0016 |
| 0.76 to 1.14 | 0.0357 | 0.0225 | 0.0038 | 0.0049 | 0.0045 |
| 1.14 to 1.51 | 0.0810 | 0.0503 | 0.0076 | 0.0137 | 0.0095 |
| 1.51 to 1.89 | 0.1150 | 0.0679 | 0.0089 | 0.0250 | 0.0133 |
| 1.89 to 2.27 | 0.1077 | 0.0630 | 0.0090 | 0.0183 | 0.0174 |
| 2.27 to 2.65 | 0.0985 | 0.0613 | 0.0088 | 0.0119 | 0.0165 |
| 2.65 to 3.03 | 0.1455 | 0.1074 | 0.0086 | 0.0190 | 0.0105 |
| 3.03 to 3.41 | 0.1812 | 0.1269 | 0.0177 | 0.0159 | 0.0207 |
| 3.41 to 3.79 | 0.1399 | 0.1075 | 0.0107 | 0.0134 | 0.0083 |
| 3.79 to 4.17 | 0.1063 | 0.0787 | 0.0075 | 0.0136 | 0.0065 |
| 4.17 to 4.54 | 0.1403 | 0.0991 | 0.0089 | 0.0186 | 0.0137 |
| 4.54 to 4.92 | 0.1232 | 0.0896 | 0.0097 | 0.0118 | 0.0121 |
| 4.92 to 5.30 | 0.1807 | 0.1344 | 0.0143 | 0.0076 | 0.0243 |
| 5.30 to 5.68 | 0.1102 | 0.0925 | 0.0062 | 0.0052 | 0.0063 |
| 5.68 to 6.06 | 0.1037 | 0.0949 | 0.0020 | 0.0042 | 0.0027 |
| 6.06 to 6.44 | 0.1077 | 0.0945 | 0.0020 | 0.0072 | 0.0040 |
| 6.44 to 6.82 | 0.0867 | 0.0760 | 0.0016 | 0.0074 | 0.0017 |
| 6.82 to 7.19 | 0.1621 | 0.1402 | 0.0046 | 0.0114 | 0.0059 |
| 7.19 to 7.57 | 0.1454 | 0.1194 | 0.0044 | 0.0145 | 0.0072 |
| 7.57 to 7.95 | 0.1127 | 0.0881 | 0.0040 | 0.0146 | 0.0060 |
| 7.95 to 8.33 | 0.0944 | 0.0703 | 0.0024 | 0.0140 | 0.0076 |
| 8.33 to 8.71 | 0.1425 | 0.1230 | 0.0038 | 0.0064 | 0.0093 |
| 8.71 to 9.09 | 0.1130 | 0.0888 | 0.0137 | 0.0025 | 0.0080 |
| 9.09 to 9.47 | 0.0844 | 0.0478 | 0.0114 | 0.0041 | 0.0211 |
| 9.47 to 9.85 | 0.0749 | 0.0436 | 0.0100 | 0.0028 | 0.0185 |
| 9.85 to 10.22 | 0.0570 | 0.0256 | 0.0209 | 0.0007 | 0.0098 |
| 10.22 to 10.60 | 0.0788 | 0.0353 | 0.0387 | 0.0016 | 0.0032 |
| 10.60 to 10.98 | 0.0432 | 0.0182 | 0.0229 | 0.0006 | 0.0015 |
| 10.98 to 11.36 | 0.0136 | 0.0056 | 0.0069 | 0.0002 | 0.0009 |

#### Heat capacity and entropy

With x = hν/kT, a mode adds k·x²eˣ/(eˣ − 1)² to the heat capacity, k[x/(eˣ − 1) − ln(1 − e⁻ˣ)] to the entropy, and hν/2 + kT ln(1 − e⁻ˣ) to the free energy. These are averaged over the mesh, and given per atom. The mean square frequency is 38.90 THz², which corresponds to a Debye temperature of (h/k)·√(5⟨ν²⟩/3) = 386 K.

| T (K) | Free energy (meV) | Energy (meV) | Entropy (k) | Cv (k) | Cv (J/(g K)) |
| --- | --- | --- | --- | --- | --- |
| 0 | 34.96 | 34.96 | 0.0000 | 0.0000 | 0.0000 |
| 30 | 34.84 | 35.24 | 0.1531 | 0.3401 | 0.0698 |
| 40 | 34.66 | 35.63 | 0.2804 | 0.5576 | 0.1145 |
| 50 | 34.36 | 36.20 | 0.4288 | 0.7815 | 0.1605 |
| 75 | 32.99 | 38.47 | 0.8475 | 1.3055 | 0.2681 |
| 100 | 30.69 | 41.75 | 1.2833 | 1.7248 | 0.3542 |
| 125 | 27.47 | 45.82 | 1.7032 | 2.0331 | 0.4176 |
| 150 | 23.38 | 50.45 | 2.0945 | 2.2540 | 0.4629 |
| 200 | 12.82 | 60.81 | 2.7846 | 2.5285 | 0.5193 |
| 250 | −0.47 | 72.06 | 3.3667 | 2.6800 | 0.5504 |
| 300 | −16.07 | 83.82 | 3.8639 | 2.7702 | 0.5689 |
| 350 | −33.67 | 95.89 | 4.2956 | 2.8277 | 0.5807 |
| 400 | −53.01 | 108.16 | 4.6758 | 2.8662 | 0.5887 |
| 450 | −73.90 | 120.57 | 5.0151 | 2.8933 | 0.5942 |
| 500 | −96.18 | 133.08 | 5.3210 | 2.9130 | 0.5983 |
| 600 | −144.40 | 158.31 | 5.8546 | 2.9390 | 0.6036 |
| 700 | −196.86 | 183.71 | 6.3090 | 2.9550 | 0.6069 |
| 800 | −252.96 | 209.22 | 6.7043 | 2.9654 | 0.6090 |
| 900 | −312.27 | 234.81 | 7.0540 | 2.9726 | 0.6105 |
| 1000 | −374.43 | 260.45 | 7.3674 | 2.9778 | 0.6116 |

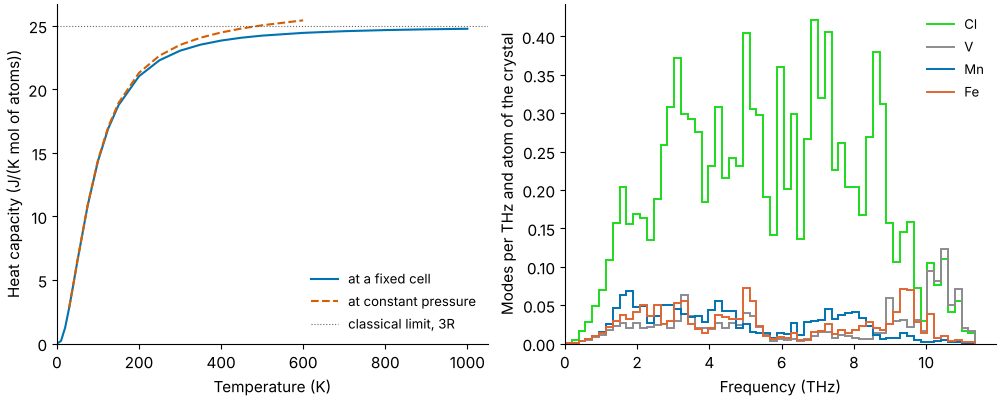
The lattice's heat capacity in S32 (left), and the density of the phonons from which it comes, divided among the elements by their shares of each mode's kinetic energy (right). The curve at constant pressure ends before the strain from warming passes 1.7% in the mean or 3% in one direction.

#### Stiffness

The cell was strained by ±0.6% in each of the six Voigt directions, with shears as engineering strains, and its atoms were relaxed each time. x, y and z are the Cartesian axes in which the conventional cell's unit vectors are a = (1.000, 0.000, 0.000), b = (0.088, 0.996, 0.000), c = (0.003, 0.420, 0.908). Stresses are in GPa, and positive in tension.

| Strain | xx | yy | zz | yz | xz | xy | Energy (meV/atom) | Largest shift (Å) |
| --- | --- | --- | --- | --- | --- | --- | --- | --- |
| +xx | 0.333 | 0.048 | 0.096 | 0.027 | −0.003 | −0.001 | 0.147 | 0.014 |
| −xx | −0.342 | −0.050 | −0.101 | −0.028 | 0.003 | 0.001 | 0.149 | 0.014 |
| +yy | 0.047 | 0.137 | 0.084 | 0.002 | −0.002 | −0.001 | 0.063 | 0.012 |
| −yy | −0.051 | −0.152 | −0.088 | −0.001 | 0.002 | 0.001 | 0.067 | 0.012 |
| +zz | 0.098 | 0.083 | 0.289 | 0.082 | 0.000 | 0.000 | 0.124 | 0.014 |
| −zz | −0.100 | −0.089 | −0.300 | −0.084 | 0.000 | −0.001 | 0.128 | 0.014 |
| +yz | 0.027 | 0.001 | 0.081 | 0.080 | −0.001 | 0.000 | 0.038 | 0.008 |
| −yz | −0.028 | −0.002 | −0.085 | −0.079 | 0.001 | 0.000 | 0.038 | 0.008 |
| +xz | −0.004 | −0.002 | −0.001 | −0.001 | 0.095 | 0.028 | 0.044 | 0.013 |
| −xz | 0.002 | 0.002 | 0.000 | 0.001 | −0.094 | −0.027 | 0.044 | 0.013 |
| +xy | −0.001 | −0.002 | 0.000 | 0.000 | 0.028 | 0.045 | 0.023 | 0.010 |
| −xy | 0.001 | 0.000 | −0.001 | 0.001 | −0.027 | −0.045 | 0.023 | 0.010 |

Each column of the stiffness is the difference between two such stresses over 0.012. So C₁₁ = (0.333 − (−0.342))/0.012 = 56.3 GPa. Making the matrix symmetric and giving it the relaxed structure's symmetry changes no entry by more than 0.1 GPa.

| C (GPa) | xx | yy | zz | yz | xz | xy |
| --- | --- | --- | --- | --- | --- | --- |
| xx | 56.3 | 8.2 | 16.4 | 4.6 | −0.5 | −0.1 |
| yy | 8.2 | 24.1 | 14.3 | 0.2 | −0.3 | −0.2 |
| zz | 16.4 | 14.3 | 49.1 | 13.8 | −0.1 | 0.1 |
| yz | 4.6 | 0.2 | 13.8 | 13.3 | −0.2 | 0.0 |
| xz | −0.5 | −0.3 | −0.1 | −0.2 | 15.8 | 4.6 |
| xy | −0.1 | −0.2 | 0.1 | 0.0 | 4.6 | 7.5 |

Its least eigenvalue is 5.5 GPa, so it resists every strain. Its inverse is the compliance S, and one over the sum of S's upper left nine entries is the static bulk modulus under even pressure, 18.5 GPa.

#### Grüneisen parameters

The force constants were calculated again in each of the twelve strained cells. A mode with eigenvector e and angular frequency ω then has γᵢ = −⟨e|∂D/∂εᵢ|e⟩/(2ω²) = −∂ln ω/∂εᵢ, where D is the dynamical matrix, and its volume parameter is the mean of γ along x, y and z. The optical modes at Γ are these. Modes within 0.005 THz share their mean. No separate long-range electric term is added to the phonons, so the splitting of longitudinal from transverse optical modes is missing at Γ and rough near it.

| Mode | THz | Mostly | γ xx | γ yy | γ zz | γ volume |
| --- | --- | --- | --- | --- | --- | --- |
| 4 | 0.76 | Cl 62% | 2.10 | 7.51 | 2.19 | 3.93 |
| 5 | 0.78 | Cl 62% | 1.02 | 7.80 | 3.80 | 4.21 |
| 6 | 1.24 | Cl 67% | 2.96 | 1.72 | 1.12 | 1.93 |
| 7 | 1.26 | Cl 66% | 2.47 | 1.81 | 1.41 | 1.90 |
| 8 | 1.41 | Cl 59% | 0.65 | 1.28 | 3.22 | 1.72 |
| 9 | 1.46 | Cl 65% | 1.06 | 2.28 | 2.61 | 1.98 |
| 10 | 1.55 | Cl 61% | 0.77 | 4.40 | 1.13 | 2.10 |
| 11 | 1.58 | Cl 65% | 1.03 | 4.92 | 1.28 | 2.41 |
| 12 | 1.71 | Cl 62% | 2.39 | 7.71 | 3.56 | 4.55 |
| 13 | 2.07 | Cl 56% | 1.16 | 0.55 | 1.42 | 1.04 |
| 14 | 2.11 | Cl 53% | 0.78 | 0.38 | 0.57 | 0.58 |
| 15 | 2.12 | Cl 49% | 0.45 | 0.26 | 0.83 | 0.51 |
| 16 | 2.15 | Cl 54% | 0.71 | 1.13 | 1.38 | 1.08 |
| 17 | 2.55 | Cl 52% | 0.30 | 0.62 | 1.28 | 0.73 |
| 18 | 2.59 | Cl 54% | 0.21 | 0.63 | 1.59 | 0.81 |
| 19 | 2.78 | Cl 91% | 1.01 | 0.81 | 1.74 | 1.19 |
| 20 | 2.79 | Cl 85% | 0.45 | 0.60 | 2.32 | 1.12 |
| 21 | 2.81 | Cl 63% | 0.60 | 0.92 | 1.68 | 1.07 |
| 22 | 2.83 | Cl 70% | 0.60 | 1.04 | 2.08 | 1.24 |
| 23 | 2.87 | Cl 81% | 0.80 | 0.48 | 0.94 | 0.74 |
| 24 | 2.92 | Cl 83% | 0.87 | 0.69 | 2.26 | 1.27 |
| 25 | 2.96 | Cl 76% | 0.78 | 0.72 | 1.91 | 1.14 |
| 26 | 3.02 | Cl 90% | 1.30 | 1.38 | 1.88 | 1.52 |
| 27 | 3.05 | Cl 69% | 0.71 | 0.80 | 1.50 | 1.01 |
| 28 | 3.06 | Cl 72% | 0.59 | 0.87 | 1.81 | 1.09 |
| 29 | 3.12 | Cl 75% | 1.43 | 0.67 | 1.78 | 1.30 |
| 30 | 3.18 | Cl 71% | 1.54 | 0.90 | 1.85 | 1.43 |
| 31 | 3.31 | Cl 60% | 0.00 | 0.53 | 1.46 | 0.67 |
| 32 | 3.32 | Cl 61% | 0.05 | 0.37 | 1.43 | 0.62 |
| 33 | 3.36 | Cl 54% | 0.09 | 0.92 | 1.77 | 0.93 |
| 34 | 3.37 | Cl 59% | 0.25 | 0.41 | 1.65 | 0.77 |
| 35 | 3.38 | Cl 66% | 0.76 | 0.30 | 1.06 | 0.71 |
| 36 | 3.43 | Cl 67% | 0.71 | 0.67 | 1.42 | 0.94 |
| 37 | 3.60 | Cl 67% | 0.51 | −0.39 | 0.73 | 0.28 |
| 38 | 3.63 | Cl 68% | 0.45 | −0.13 | 0.77 | 0.36 |
| 39 | 3.69 | Cl 88% | 1.32 | 0.72 | 0.87 | 0.97 |
| 40 | 3.72 | Cl 88% | 1.31 | 0.68 | 0.86 | 0.95 |
| 41 | 3.78 | Cl 79% | 1.26 | 0.71 | 0.98 | 0.98 |
| 42 | 3.81 | Cl 81% | 1.28 | 0.85 | 1.06 | 1.06 |
| 43 | 4.13 | Cl 71% | 1.30 | 0.80 | 1.52 | 1.21 |
| 44 | 4.15 | Cl 73% | 1.39 | 0.89 | 1.52 | 1.27 |
| 45 | 4.20 | Cl 88% | 1.61 | 0.79 | 1.33 | 1.24 |
| 46 | 4.25 | Cl 85% | 1.45 | 0.86 | 1.41 | 1.24 |
| 47 | 4.33 | Cl 70% | 0.32 | 0.47 | 1.00 | 0.60 |
| 48 | 4.36 | Cl 68% | 0.49 | 0.42 | 0.85 | 0.59 |
| 49 | 4.39 | Cl 66% | 0.61 | 0.28 | 0.62 | 0.50 |
| 50 | 4.42 | Cl 70% | 0.59 | 0.36 | 0.75 | 0.57 |
| 51 | 4.54 | Cl 69% | −4.00 | 1.55 | 4.17 | 0.57 |
| 52 | 4.58 | Cl 70% | −3.45 | 1.71 | 4.21 | 0.82 |
| 53 | 4.64 | Cl 67% | 1.10 | 0.53 | 0.72 | 0.78 |
| 54 | 4.66 | Cl 62% | 0.96 | 0.56 | 0.69 | 0.74 |
| 55 | 4.80 | Cl 69% | −0.07 | 0.15 | 0.73 | 0.27 |
| 56 | 4.82 | Cl 73% | −0.03 | 0.45 | 0.99 | 0.47 |
| 57 | 4.90 | Cl 69% | 0.26 | 0.26 | 0.52 | 0.34 |
| 58 | 4.92 | Cl 70% | 0.00 | 0.19 | 0.26 | 0.15 |
| 59 | 4.94 | Cl 67% | 0.11 | 0.14 | 0.41 | 0.22 |
| 60 | 4.94 | Cl 68% | −0.24 | 0.07 | 0.33 | 0.05 |
| 61 | 5.07 | Cl 75% | 0.07 | 0.22 | 0.53 | 0.27 |
| 62 | 5.10 | Cl 73% | 0.17 | 0.26 | 0.51 | 0.31 |
| 63 | 5.27 | Cl 82% | −0.09 | 0.79 | 1.48 | 0.73 |
| 64 | 5.30 | Cl 83% | −0.30 | 0.86 | 1.56 | 0.70 |
| 65 | 5.38 | Cl 67% | −0.03 | 0.33 | 0.65 | 0.32 |
| 66 | 5.42 | Cl 70% | −0.17 | 0.32 | 0.79 | 0.31 |
| 67 | 5.49 | Cl 85% | 0.69 | 0.32 | 0.74 | 0.59 |
| 68 | 5.50 | Cl 83% | 0.75 | 0.39 | 0.67 | 0.60 |
| 69 | 5.58 | Cl 90% | 0.51 | 0.51 | 0.97 | 0.66 |
| 70 | 5.59 | Cl 90% | 0.68 | 0.50 | 0.88 | 0.68 |
| 71 | 5.67 | Cl 86% | 0.59 | 0.32 | 1.06 | 0.66 |
| 72 | 5.70 | Cl 85% | 0.54 | 0.41 | 1.15 | 0.70 |
| 73 | 6.03 | Cl 92% | 0.60 | 0.57 | 1.06 | 0.74 |
| 74 | 6.03 | Cl 92% | 0.60 | 0.57 | 1.06 | 0.74 |
| 75 | 6.05 | Cl 95% | 0.48 | 0.52 | 1.52 | 0.84 |
| 76 | 6.07 | Cl 94% | 0.56 | 0.57 | 1.39 | 0.84 |
| 77 | 6.27 | Cl 82% | 0.58 | 0.18 | 0.98 | 0.58 |
| 78 | 6.27 | Cl 82% | 0.70 | 0.29 | 0.93 | 0.64 |
| 79 | 6.30 | Cl 89% | 0.11 | −0.39 | 0.91 | 0.21 |
| 80 | 6.36 | Cl 88% | −0.09 | −0.35 | 0.80 | 0.12 |
| 81 | 6.75 | Cl 85% | 0.99 | 0.49 | 0.90 | 0.79 |
| 82 | 6.77 | Cl 85% | 0.93 | 0.50 | 1.02 | 0.82 |
| 83 | 6.83 | Cl 91% | 0.93 | 0.40 | 0.87 | 0.74 |
| 84 | 6.84 | Cl 88% | 0.78 | 0.46 | 1.16 | 0.80 |
| 85 | 6.90 | Cl 94% | 1.00 | 0.34 | 0.56 | 0.63 |
| 86 | 6.94 | Cl 90% | 1.01 | 0.41 | 0.69 | 0.70 |
| 87 | 7.02 | Cl 77% | 0.87 | 0.25 | 0.92 | 0.68 |
| 88 | 7.06 | Cl 79% | 0.87 | 0.33 | 0.86 | 0.69 |
| 89 | 7.16 | Cl 80% | 1.03 | 0.35 | 1.14 | 0.84 |
| 90 | 7.17 | Cl 80% | 0.98 | 0.40 | 1.20 | 0.86 |
| 91 | 7.18 | Cl 93% | 0.79 | 0.50 | 0.71 | 0.67 |
| 92 | 7.24 | Cl 92% | 0.76 | 0.52 | 0.79 | 0.69 |
| 93 | 7.36 | Cl 80% | 1.37 | 0.32 | 0.85 | 0.85 |
| 94 | 7.40 | Cl 80% | 1.44 | 0.31 | 0.75 | 0.83 |
| 95 | 7.44 | Cl 84% | 0.90 | 0.30 | 0.68 | 0.63 |
| 96 | 7.49 | Cl 86% | 0.85 | 0.39 | 0.80 | 0.68 |
| 97 | 7.55 | Cl 81% | 1.08 | 0.38 | 1.04 | 0.83 |
| 98 | 7.58 | Cl 82% | 0.92 | 0.40 | 1.12 | 0.81 |
| 99 | 7.67 | Cl 65% | 1.48 | 0.34 | 0.34 | 0.72 |
| 100 | 7.70 | Cl 68% | 1.14 | 0.46 | 0.93 | 0.84 |
| 101 | 7.72 | Cl 71% | 1.20 | 0.50 | 1.01 | 0.90 |
| 102 | 7.79 | Cl 72% | 1.35 | 0.48 | 0.81 | 0.88 |
| 103 | 7.93 | Cl 81% | 0.53 | 0.42 | 0.79 | 0.58 |
| 104 | 8.02 | Cl 82% | 0.60 | 0.52 | 0.90 | 0.67 |
| 105 | 8.12 | Cl 76% | 0.46 | 0.39 | 0.80 | 0.55 |
| 106 | 8.14 | Cl 78% | 0.48 | 0.45 | 0.75 | 0.56 |
| 107 | 8.45 | Cl 91% | 0.24 | 0.29 | 0.50 | 0.34 |
| 108 | 8.47 | Cl 90% | 0.26 | 0.28 | 0.51 | 0.35 |
| 109 | 8.65 | Cl 86% | 0.45 | 0.24 | 0.52 | 0.40 |
| 110 | 8.70 | Cl 70% | 0.66 | 0.35 | 0.87 | 0.62 |
| 111 | 8.72 | Cl 90% | 0.48 | 0.25 | 0.60 | 0.45 |
| 112 | 8.76 | Cl 73% | 0.57 | 0.38 | 0.77 | 0.58 |
| 113 | 8.78 | Cl 89% | 0.36 | 0.32 | 0.68 | 0.45 |
| 114 | 8.79 | Cl 93% | 0.41 | 0.31 | 0.61 | 0.44 |
| 115 | 8.82 | Cl 88% | 0.25 | 0.31 | 0.57 | 0.37 |
| 116 | 8.85 | Cl 81% | 0.33 | 0.32 | 0.61 | 0.42 |
| 117 | 9.11 | Cl 61% | −0.10 | 0.09 | 0.89 | 0.29 |
| 118 | 9.17 | Cl 58% | −0.07 | 0.17 | 0.96 | 0.35 |
| 119 | 9.25 | Cl 65% | −0.10 | 0.37 | 1.03 | 0.43 |
| 120 | 9.27 | Cl 63% | −0.10 | 0.17 | 0.79 | 0.29 |
| 121 | 9.33 | Cl 55% | 0.71 | 0.13 | 0.05 | 0.30 |
| 122 | 9.44 | Cl 56% | 0.65 | 0.12 | 0.12 | 0.30 |
| 123 | 9.65 | Cl 59% | 0.20 | 0.26 | 0.78 | 0.41 |
| 124 | 9.73 | Cl 55% | 0.22 | 0.32 | 0.70 | 0.42 |
| 125 | 10.08 | Cl 45% | 0.63 | 0.28 | 0.67 | 0.53 |
| 126 | 10.14 | Cl 45% | 0.62 | 0.34 | 0.63 | 0.53 |
| 127 | 10.29 | V 46% | 0.50 | 0.14 | 0.31 | 0.31 |
| 128 | 10.32 | Cl 46% | 0.36 | 0.20 | 0.40 | 0.32 |
| 129 | 10.46 | V 49% | −0.02 | 0.37 | 0.92 | 0.42 |
| 130 | 10.50 | V 48% | −0.02 | 0.37 | 0.78 | 0.37 |
| 131 | 10.81 | V 53% | 0.30 | 0.07 | 0.72 | 0.36 |
| 132 | 11.37 | V 48% | 0.44 | 0.13 | 0.64 | 0.40 |

Over the whole mesh, with the branches numbered by frequency at each wave vector:

| Branch | Range (THz) | Mean γ | Its standard deviation | Heat capacity at 300 K (k) | Mostly |
| --- | --- | --- | --- | --- | --- |
| 1 | 0.16 to 1.40 | 2.28 | 0.50 | 0.998 | Cl 63% |
| 2 | 0.24 to 1.50 | 1.68 | 0.72 | 0.997 | Cl 62% |
| 3 | 0.39 to 1.56 | 1.96 | 0.61 | 0.997 | Cl 61% |
| 4 | 0.68 to 1.64 | 1.97 | 0.59 | 0.996 | Cl 62% |
| 5 | 0.78 to 1.70 | 2.09 | 0.74 | 0.996 | Cl 63% |
| 6 | 1.03 to 1.73 | 1.86 | 0.55 | 0.995 | Cl 62% |
| 7 | 1.15 to 1.77 | 1.77 | 0.71 | 0.995 | Cl 62% |
| 8 | 1.22 to 1.84 | 1.79 | 0.66 | 0.995 | Cl 61% |
| 9 | 1.31 to 1.90 | 1.58 | 0.85 | 0.994 | Cl 58% |
| 10 | 1.45 to 1.95 | 1.83 | 0.98 | 0.993 | Cl 59% |
| 11 | 1.59 to 2.05 | 1.38 | 0.61 | 0.993 | Cl 58% |
| 12 | 1.66 to 2.09 | 1.49 | 0.56 | 0.992 | Cl 58% |
| 13 | 1.87 to 2.23 | 0.99 | 0.14 | 0.991 | Cl 59% |
| 14 | 1.92 to 2.26 | 0.99 | 0.20 | 0.991 | Cl 57% |
| 15 | 2.02 to 2.38 | 0.90 | 0.20 | 0.990 | Cl 59% |
| 16 | 2.03 to 2.39 | 0.97 | 0.17 | 0.990 | Cl 59% |
| 17 | 2.12 to 2.57 | 0.95 | 0.22 | 0.988 | Cl 60% |
| 18 | 2.14 to 2.58 | 1.01 | 0.15 | 0.987 | Cl 60% |
| 19 | 2.44 to 2.70 | 0.99 | 0.21 | 0.986 | Cl 65% |
| 20 | 2.48 to 2.71 | 1.02 | 0.19 | 0.986 | Cl 65% |
| 21 | 2.56 to 2.82 | 1.16 | 0.24 | 0.984 | Cl 74% |
| 22 | 2.60 to 2.87 | 1.11 | 0.14 | 0.984 | Cl 72% |
| 23 | 2.72 to 2.94 | 1.12 | 0.20 | 0.983 | Cl 73% |
| 24 | 2.75 to 2.98 | 1.22 | 0.22 | 0.983 | Cl 74% |
| 25 | 2.83 to 3.02 | 1.09 | 0.27 | 0.982 | Cl 74% |
| 26 | 2.86 to 3.06 | 1.17 | 0.23 | 0.981 | Cl 75% |
| 27 | 2.97 to 3.09 | 1.06 | 0.13 | 0.980 | Cl 76% |
| 28 | 3.00 to 3.12 | 1.09 | 0.12 | 0.980 | Cl 78% |
| 29 | 3.10 to 3.20 | 0.92 | 0.18 | 0.979 | Cl 73% |
| 30 | 3.12 to 3.22 | 0.98 | 0.19 | 0.979 | Cl 73% |
| 31 | 3.16 to 3.34 | 0.86 | 0.12 | 0.978 | Cl 67% |
| 32 | 3.20 to 3.37 | 0.92 | 0.16 | 0.978 | Cl 67% |
| 33 | 3.28 to 3.40 | 0.72 | 0.15 | 0.977 | Cl 64% |
| 34 | 3.31 to 3.42 | 0.81 | 0.17 | 0.976 | Cl 64% |
| 35 | 3.36 to 3.60 | 0.83 | 0.27 | 0.975 | Cl 72% |
| 36 | 3.37 to 3.63 | 0.88 | 0.26 | 0.975 | Cl 73% |
| 37 | 3.44 to 3.73 | 0.93 | 0.21 | 0.973 | Cl 78% |
| 38 | 3.46 to 3.75 | 0.97 | 0.21 | 0.973 | Cl 78% |
| 39 | 3.56 to 3.81 | 0.90 | 0.10 | 0.972 | Cl 79% |
| 40 | 3.56 to 3.85 | 0.92 | 0.10 | 0.971 | Cl 78% |
| 41 | 3.63 to 4.00 | 0.85 | 0.14 | 0.969 | Cl 79% |
| 42 | 3.65 to 4.01 | 0.90 | 0.14 | 0.969 | Cl 78% |
| 43 | 3.86 to 4.14 | 0.83 | 0.17 | 0.966 | Cl 72% |
| 44 | 3.87 to 4.16 | 0.85 | 0.16 | 0.966 | Cl 73% |
| 45 | 4.00 to 4.21 | 0.84 | 0.15 | 0.964 | Cl 70% |
| 46 | 4.05 to 4.24 | 0.86 | 0.16 | 0.964 | Cl 70% |
| 47 | 4.09 to 4.32 | 0.77 | 0.12 | 0.963 | Cl 74% |
| 48 | 4.13 to 4.33 | 0.85 | 0.15 | 0.962 | Cl 75% |
| 49 | 4.26 to 4.51 | 0.69 | 0.12 | 0.960 | Cl 69% |
| 50 | 4.28 to 4.53 | 0.75 | 0.12 | 0.959 | Cl 70% |
| 51 | 4.40 to 4.56 | 0.57 | 0.12 | 0.958 | Cl 69% |
| 52 | 4.44 to 4.59 | 0.65 | 0.12 | 0.957 | Cl 69% |
| 53 | 4.59 to 4.70 | 0.56 | 0.14 | 0.955 | Cl 71% |
| 54 | 4.63 to 4.73 | 0.63 | 0.10 | 0.954 | Cl 71% |
| 55 | 4.69 to 4.87 | 0.47 | 0.14 | 0.953 | Cl 76% |
| 56 | 4.71 to 4.89 | 0.53 | 0.14 | 0.952 | Cl 76% |
| 57 | 4.88 to 4.97 | 0.32 | 0.14 | 0.950 | Cl 74% |
| 58 | 4.91 to 5.02 | 0.33 | 0.14 | 0.949 | Cl 75% |
| 59 | 4.93 to 5.04 | 0.38 | 0.17 | 0.949 | Cl 73% |
| 60 | 4.94 to 5.07 | 0.36 | 0.15 | 0.948 | Cl 73% |
| 61 | 5.02 to 5.14 | 0.46 | 0.11 | 0.947 | Cl 76% |
| 62 | 5.05 to 5.16 | 0.46 | 0.12 | 0.946 | Cl 76% |
| 63 | 5.17 to 5.29 | 0.49 | 0.19 | 0.944 | Cl 73% |
| 64 | 5.19 to 5.32 | 0.51 | 0.17 | 0.943 | Cl 73% |
| 65 | 5.22 to 5.39 | 0.56 | 0.15 | 0.942 | Cl 80% |
| 66 | 5.24 to 5.42 | 0.58 | 0.17 | 0.941 | Cl 81% |
| 67 | 5.30 to 5.50 | 0.57 | 0.07 | 0.940 | Cl 84% |
| 68 | 5.34 to 5.52 | 0.60 | 0.05 | 0.939 | Cl 84% |
| 69 | 5.56 to 5.76 | 0.68 | 0.10 | 0.935 | Cl 86% |
| 70 | 5.59 to 5.78 | 0.70 | 0.09 | 0.934 | Cl 86% |
| 71 | 5.68 to 5.94 | 0.57 | 0.13 | 0.930 | Cl 91% |
| 72 | 5.71 to 5.98 | 0.60 | 0.11 | 0.929 | Cl 91% |
| 73 | 5.91 to 6.11 | 0.61 | 0.10 | 0.927 | Cl 92% |
| 74 | 5.95 to 6.14 | 0.63 | 0.13 | 0.926 | Cl 92% |
| 75 | 6.01 to 6.23 | 0.67 | 0.06 | 0.924 | Cl 90% |
| 76 | 6.05 to 6.28 | 0.72 | 0.06 | 0.923 | Cl 90% |
| 77 | 6.23 to 6.50 | 0.57 | 0.12 | 0.919 | Cl 87% |
| 78 | 6.25 to 6.53 | 0.60 | 0.14 | 0.918 | Cl 86% |
| 79 | 6.30 to 6.57 | 0.58 | 0.16 | 0.916 | Cl 88% |
| 80 | 6.35 to 6.60 | 0.55 | 0.21 | 0.915 | Cl 88% |
| 81 | 6.61 to 6.75 | 0.73 | 0.04 | 0.910 | Cl 87% |
| 82 | 6.64 to 6.78 | 0.74 | 0.04 | 0.909 | Cl 87% |
| 83 | 6.77 to 6.87 | 0.72 | 0.05 | 0.907 | Cl 89% |
| 84 | 6.79 to 6.92 | 0.76 | 0.03 | 0.906 | Cl 89% |
| 85 | 6.85 to 6.96 | 0.75 | 0.04 | 0.904 | Cl 89% |
| 86 | 6.87 to 6.98 | 0.75 | 0.04 | 0.903 | Cl 89% |
| 87 | 6.90 to 7.10 | 0.75 | 0.04 | 0.901 | Cl 83% |
| 88 | 6.92 to 7.13 | 0.77 | 0.05 | 0.901 | Cl 84% |
| 89 | 7.09 to 7.19 | 0.76 | 0.07 | 0.898 | Cl 86% |
| 90 | 7.13 to 7.23 | 0.79 | 0.08 | 0.897 | Cl 84% |
| 91 | 7.18 to 7.27 | 0.77 | 0.05 | 0.896 | Cl 84% |
| 92 | 7.22 to 7.30 | 0.78 | 0.05 | 0.895 | Cl 85% |
| 93 | 7.29 to 7.37 | 0.84 | 0.04 | 0.893 | Cl 80% |
| 94 | 7.32 to 7.40 | 0.83 | 0.05 | 0.892 | Cl 81% |
| 95 | 7.43 to 7.52 | 0.75 | 0.04 | 0.889 | Cl 81% |
| 96 | 7.48 to 7.56 | 0.76 | 0.05 | 0.888 | Cl 82% |
| 97 | 7.53 to 7.76 | 0.63 | 0.07 | 0.885 | Cl 84% |
| 98 | 7.58 to 7.79 | 0.64 | 0.07 | 0.884 | Cl 84% |
| 99 | 7.68 to 7.87 | 0.69 | 0.05 | 0.881 | Cl 75% |
| 100 | 7.70 to 7.94 | 0.71 | 0.05 | 0.880 | Cl 74% |
| 101 | 7.73 to 8.04 | 0.69 | 0.10 | 0.877 | Cl 74% |
| 102 | 7.77 to 8.09 | 0.69 | 0.08 | 0.875 | Cl 75% |
| 103 | 7.93 to 8.27 | 0.62 | 0.04 | 0.872 | Cl 75% |
| 104 | 7.97 to 8.33 | 0.61 | 0.05 | 0.870 | Cl 75% |
| 105 | 8.05 to 8.39 | 0.55 | 0.04 | 0.867 | Cl 71% |
| 106 | 8.14 to 8.41 | 0.52 | 0.06 | 0.865 | Cl 76% |
| 107 | 8.41 to 8.46 | 0.41 | 0.04 | 0.861 | Cl 86% |
| 108 | 8.45 to 8.49 | 0.42 | 0.06 | 0.860 | Cl 84% |
| 109 | 8.57 to 8.65 | 0.47 | 0.03 | 0.856 | Cl 88% |
| 110 | 8.58 to 8.69 | 0.48 | 0.04 | 0.856 | Cl 86% |
| 111 | 8.61 to 8.73 | 0.43 | 0.03 | 0.854 | Cl 92% |
| 112 | 8.63 to 8.76 | 0.43 | 0.03 | 0.853 | Cl 92% |
| 113 | 8.75 to 8.79 | 0.40 | 0.02 | 0.851 | Cl 93% |
| 114 | 8.79 to 8.82 | 0.40 | 0.02 | 0.850 | Cl 93% |
| 115 | 8.81 to 8.99 | 0.36 | 0.13 | 0.846 | Cl 67% |
| 116 | 8.85 to 9.05 | 0.37 | 0.12 | 0.845 | Cl 66% |
| 117 | 9.02 to 9.20 | 0.36 | 0.07 | 0.840 | Cl 58% |
| 118 | 9.07 to 9.35 | 0.37 | 0.08 | 0.838 | Cl 58% |
| 119 | 9.19 to 9.47 | 0.31 | 0.05 | 0.833 | Cl 55% |
| 120 | 9.27 to 9.54 | 0.35 | 0.05 | 0.831 | Cl 57% |
| 121 | 9.33 to 9.60 | 0.37 | 0.06 | 0.828 | Cl 61% |
| 122 | 9.45 to 9.65 | 0.37 | 0.04 | 0.826 | Cl 61% |
| 123 | 9.58 to 9.80 | 0.42 | 0.02 | 0.822 | Cl 55% |
| 124 | 9.66 to 9.99 | 0.42 | 0.02 | 0.817 | Cl 52% |
| 125 | 10.03 to 10.10 | 0.51 | 0.02 | 0.809 | Cl 44% |
| 126 | 10.10 to 10.20 | 0.52 | 0.02 | 0.806 | Cl 44% |
| 127 | 10.20 to 10.41 | 0.36 | 0.03 | 0.801 | V 49% |
| 128 | 10.32 to 10.46 | 0.39 | 0.03 | 0.798 | V 49% |
| 129 | 10.45 to 10.56 | 0.35 | 0.04 | 0.795 | V 50% |
| 130 | 10.49 to 10.72 | 0.34 | 0.04 | 0.791 | V 50% |
| 131 | 10.73 to 11.12 | 0.37 | 0.02 | 0.783 | V 53% |
| 132 | 10.86 to 11.36 | 0.39 | 0.01 | 0.776 | V 53% |

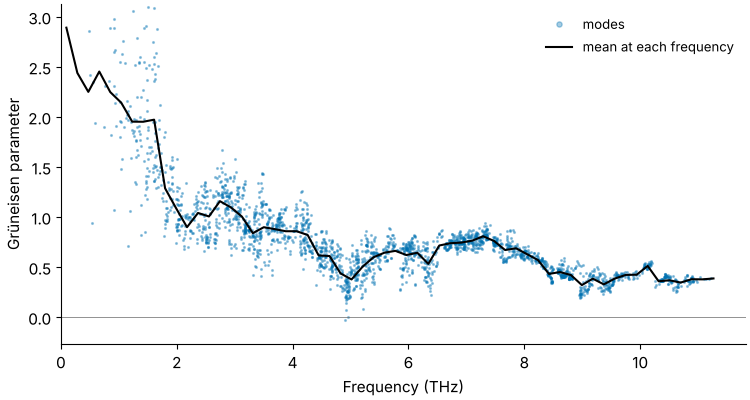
The volume Grüneisen parameters of 2,500 modes of S32 picked at random from the mesh, of which 16 lie outside the plot. A positive one softens as the crystal swells. Modes with a negative one hold 0.0% of the heat capacity at 300 K.

#### Expansion to first order

Warming at a fixed cell builds up a thermal pressure, positive in compression, whose slope with temperature is Σ c·γᵢ/V over the modes, where c is a mode's heat capacity. Letting the cell yield turns that into α = S·Σ c·γ/V. At 300 K, Cv = 2.7702 k per atom and V = 22.806 Å³ per atom, so Cv/V = 1.6771 MPa/K.

| Direction | γ, weighted by heat capacity | Thermal pressure's slope (MPa/K) | α (10⁻⁶/K) |
| --- | --- | --- | --- |
| xx | 0.547 | 0.917 | 3.34 |
| yy | 0.691 | 1.160 | 25.15 |
| zz | 1.150 | 1.929 | 36.51 |
| yz | 0.157 | 0.263 | −20.28 |
| xz | −0.273 | −0.457 | −30.58 |
| xy | −0.052 | −0.087 | 7.23 |

The first three add up to a volume coefficient of 65.0×10⁻⁶/K, and the shears are engineering strains. The tensor's principal values are −2.6, 20.0, 47.6×10⁻⁶/K. Zero-point motion alone swells the static cell by 0.68% in volume. The heat capacity at constant pressure adds T·V·α·C·α, which is 0.0549 k per atom at 300 K.

| T (K) | γ = αBV/Cv | α along a (10⁻⁶/K) | along b | along c | α volume | Volume over the static one (%) | Cp (J/(K mol of atoms)) |
| --- | --- | --- | --- | --- | --- | --- | --- |
| 30 | 1.632 | −0.26 | 11.66 | 3.78 | 18.20 | 0.698 | 2.830 |
| 40 | 1.360 | −0.31 | 14.74 | 6.52 | 24.87 | 0.720 | 4.644 |
| 50 | 1.190 | −0.27 | 16.92 | 9.16 | 30.50 | 0.747 | 6.512 |
| 75 | 0.965 | 0.26 | 20.29 | 14.61 | 41.33 | 0.838 | 10.897 |
| 100 | 0.862 | 1.00 | 22.15 | 18.41 | 48.76 | 0.951 | 14.423 |
| 125 | 0.807 | 1.64 | 23.30 | 21.00 | 53.82 | 1.080 | 17.031 |
| 150 | 0.775 | 2.13 | 24.04 | 22.77 | 57.28 | 1.219 | 18.915 |
| 200 | 0.741 | 2.77 | 24.90 | 24.90 | 61.45 | 1.517 | 21.293 |
| 250 | 0.725 | 3.12 | 25.35 | 26.04 | 63.68 | 1.830 | 22.646 |
| 300 | 0.716 | 3.34 | 25.62 | 26.71 | 65.00 | 2.152 | 23.489 |
| 350 | 0.710 | 3.47 | 25.78 | 27.14 | 65.83 | 2.480 | 24.057 |
| 400 | 0.706 | 3.57 | 25.89 | 27.42 | 66.39 | 2.810 | 24.467 |
| 450 | 0.704 | 3.63 | 25.96 | 27.62 | 66.77 | 3.143 | 24.781 |
| 500 | 0.702 | 3.68 | 26.02 | 27.77 | 67.06 | 3.478 | 25.032 |
| 600 | 0.700 | 3.74 | 26.09 | 27.96 | 67.43 | 4.150 | 25.423 |

Under 30 K the mesh is too coarse for the few modes that count. By 700 K the strain from warming has passed 1.7% in the mean or 3% in one direction, and a theory of first order gives no value.

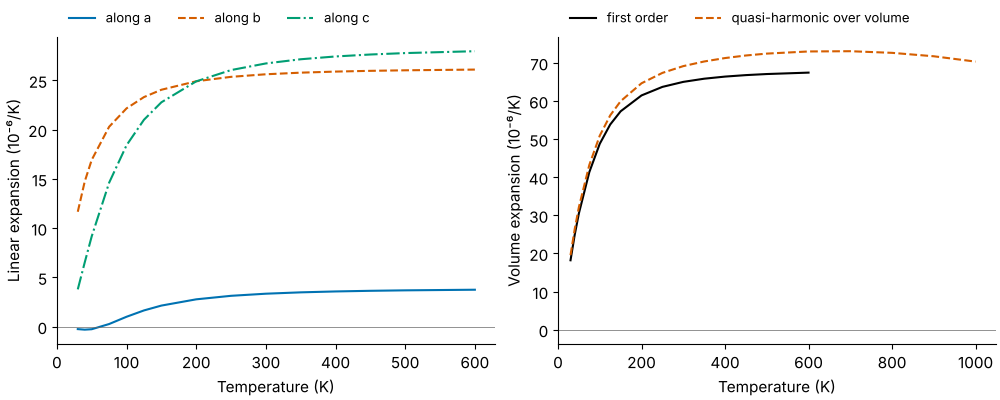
The coefficients of thermal expansion of S32, along the conventional cell's axes to first order (left) and of its volume (right). The first-order curves end before the strain from warming passes 1.7% in the mean or 3% in one direction. The quasi-harmonic curve ends where its least free energy leaves the volumes in the fit, or at 1,000 K.

#### The quasi-harmonic approximation over volume

At each of these volumes the cell's shape and the atoms were relaxed in the static potential, and the phonons were calculated again. Energies are in meV per atom, the static one being measured from the static minimum.

| Change (%) | Volume (Å³/atom) | Static energy | Static pressure (GPa) | Lowest mode (THz) | Mean (THz) | Phonons' free energy at 0 K | 300 K | 600 K | 900 K | In the fit |
| --- | --- | --- | --- | --- | --- | --- | --- | --- | --- | --- |
| −3.5 | 22.008 | 1.83 | 0.781 | 0.19 | 5.748 | 35.66 | −13.94 | −140.30 | −306.17 | yes |
| −2.0 | 22.350 | 0.57 | 0.412 | 0.18 | 5.697 | 35.34 | −14.89 | −142.14 | −308.91 | yes |
| −1.0 | 22.578 | 0.14 | 0.195 | 0.16 | 5.665 | 35.14 | −15.49 | −143.29 | −310.62 | yes |
| 0.0 | 22.806 | 0.00 | 0.000 | 0.16 | 5.635 | 34.96 | −16.07 | −144.40 | −312.27 | yes |
| 1.0 | 23.034 | 0.13 | −0.174 | 0.15 | 5.608 | 34.79 | −16.63 | −145.47 | −313.87 | yes |
| 2.0 | 23.262 | 0.49 | −0.329 | 0.14 | 5.582 | 34.63 | −17.17 | −146.52 | −315.43 | yes |
| 3.5 | 23.604 | 1.40 | −0.523 | 0.13 | 5.546 | 34.40 | −17.95 | −148.05 | −317.71 | yes |
| 5.0 | 23.946 | 2.69 | −0.677 | 0.12 | 5.516 | 34.22 | −18.65 | −149.40 | −319.73 | yes |
| 7.0 | 24.403 | 4.85 | −0.827 | 0.09 | 5.484 | 34.02 | −19.47 | −150.99 | −322.09 | yes |
| 9.5 | 24.973 | 8.01 | −0.935 | 0.06 | 5.455 | 33.84 | −20.33 | −152.69 | −324.63 | yes |

The static energy is fitted by a third-order Birch–Murnaghan curve, which gives the calculated pressures within 0.02 GPa, and the phonons' free energy by a parabola, which misses it at 300 K by at most 0.025 meV per atom. Their sum F is least at the equilibrium volume. There B = V·∂²F/∂V², α = (∂s/∂V)/B with s the entropy, and Cp = Cv + T·V·B·α².

| T (K) | Volume (Å³/atom) | B (GPa) | α volume (10⁻⁶/K) | The same to first order | Cp (J/(K mol of atoms)) |
| --- | --- | --- | --- | --- | --- |
| 0 | 22.9559 | 18.0 | 0.0 | 0.0 | 0.000 |
| 50 | 22.9729 | 17.8 | 32.1 | 30.5 | 6.561 |
| 75 | 22.9952 | 17.6 | 43.2 | 41.3 | 10.946 |
| 100 | 23.0219 | 17.5 | 50.9 | 48.8 | 14.462 |
| 125 | 23.0530 | 17.3 | 56.2 | 53.8 | 17.055 |
| 150 | 23.0863 | 17.1 | 59.9 | 57.3 | 18.920 |
| 200 | 23.1590 | 16.7 | 64.6 | 61.4 | 21.261 |
| 250 | 23.2353 | 16.3 | 67.4 | 63.7 | 22.579 |
| 300 | 23.3154 | 15.9 | 69.1 | 65.0 | 23.386 |
| 350 | 23.3962 | 15.6 | 70.3 | 65.8 | 23.918 |
| 400 | 23.4792 | 15.2 | 71.2 | 66.4 | 24.293 |
| 450 | 23.5637 | 14.9 | 71.9 | 66.8 | 24.569 |
| 500 | 23.6489 | 14.5 | 72.4 | 67.1 | 24.782 |
| 600 | 23.8216 | 13.9 | 73.0 | 67.4 | 25.090 |
| 700 | 23.9965 | 13.4 | 73.0 | none | 25.303 |
| 800 | 24.1715 | 12.9 | 72.6 | none | 25.457 |
| 900 | 24.3471 | 12.4 | 71.7 | none | 25.569 |
| 1000 | 24.5206 | 12.1 | 70.3 | none | 25.648 |

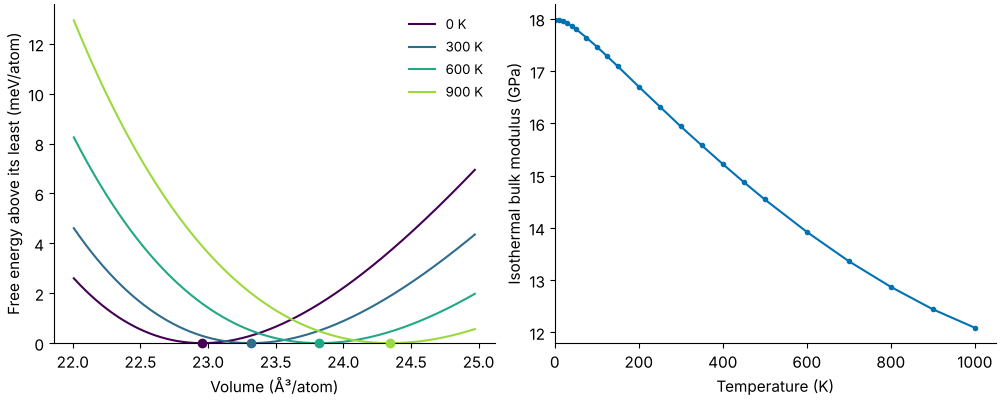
The fitted quasi-harmonic free energy of S32 against volume, each curve measured from its own lowest value, with a dot on each minimum that lies inside the range (left). The bulk modulus is the curvature at the minimum (right).

#### Error bars

The first-order calculation was repeated with a supercell of 792 atoms, a mesh of 8×4×4 and strains of ±1.0%. Its lowest mode is 0.24 THz. At 300 K the two runs give the following.

| Run | α along a (10⁻⁶/K) | along b | along c | α volume | γ = αBV/Cv | Static B (GPa) | Cp (J/(K mol of atoms)) | Entropy (J/(K mol of atoms)) |
| --- | --- | --- | --- | --- | --- | --- | --- | --- |
| Main | 3.34 | 25.62 | 26.71 | 65.00 | 0.72 | 18.46 | 23.49 | 32.13 |
| Repeated | 3.06 | 25.10 | 26.94 | 64.95 | 0.72 | 18.51 | 23.50 | 32.13 |

The fit over volume was repeated without an outer volume.

| Fit | B (GPa) | α volume (10⁻⁶/K) |
| --- | --- | --- |
| All volumes | 15.94 | 69.13 |
| Without the smallest | 16.08 | 68.85 |
| Without the largest | 15.86 | 69.80 |

| Value | Source | Arithmetic | Change |
| --- | --- | --- | --- |
| Volume expansion, first order (10⁻⁶/K) | supercell, mesh and strain | 64.95 − 65.00 | −0.05 |
| Volume expansion, first order (10⁻⁶/K) | the two theories | 69.13 − 65.00 | 4.13 |
| Volume expansion, quasi-harmonic over volume (10⁻⁶/K) | the two theories | 65.00 − 69.13 | −4.13 |
| Volume expansion, quasi-harmonic over volume (10⁻⁶/K) | the fit's range | 69.80 − 69.13 | 0.67 |
| Grüneisen parameter, αBV/Cv | supercell, mesh and strain | 0.72 − 0.72 | 0.00 |
| Grüneisen parameter, αBV/Cv | the two theories | 4.13 × 0.0110, which is BV/Cv in 10⁶ K | 0.05 |
| Cp (J/(K mol of atoms)) | supercell, mesh and strain | 23.50 − 23.49 | 0.01 |
| Cp (J/(K mol of atoms)) | the expansion's bar | 2 × 4.13/70.28 × 0.46, which is Cp − Cv; 70.28 is the sum of the principal expansions without their signs | 0.05 |
| Vibrational entropy (J/(K mol of atoms)) | supercell, mesh and strain | 32.13 − 32.13 | 0.00 |
| Static bulk modulus (GPa) | supercell, mesh and strain | 18.51 − 18.46 | 0.05 |
| Bulk modulus, quasi-harmonic over volume (GPa) | the fit's range | 16.08 − 15.94 | 0.14 |

A value's bar is the root of the sum of the squares of its changes, and at least one in the last place that is printed.

### The polymorph's values

| At 300 K | Value | Error bar | The bar covers |
| --- | --- | --- | --- |
| Volume expansion, first order (10⁻⁶/K) | 65.0 | ±4.1 | supercell, mesh and strain; the two theories |
| Volume expansion, quasi-harmonic over volume (10⁻⁶/K) | 69.1 | ±4.2 | the two theories; the fit's range |
| Grüneisen parameter, αBV/Cv | 0.72 | ±0.05 | supercell, mesh and strain; the two theories |
| Cp (J/(K mol of atoms)) | 23.49 | ±0.05 | supercell, mesh and strain; the expansion's bar |
| Vibrational entropy (J/(K mol of atoms)) | 32.13 | ±0.01 | supercell, mesh and strain |
| Static bulk modulus (GPa) | 18.5 | ±0.1 | supercell, mesh and strain |
| Bulk modulus, quasi-harmonic over volume (GPa) | 15.9 | ±0.1 | the fit's range |
| Cp (J/(g K)) | 0.580 | ±0.001 | supercell, mesh and strain; the expansion's bar |
| Debye temperature of the hot limit, from the mean square frequency (K) | 386 | not calculated | nothing |

The linear expansion of S32 at 300 K, to first order and in 10⁻⁶/K, is:

| Run | Along a | Along b | Along c | Least principal value | Middle | Greatest |
| --- | --- | --- | --- | --- | --- | --- |
| Main | 3.3 | 25.6 | 26.7 | −2.6 | 20.0 | 47.6 |
| Repeated with other settings | 3.1 | 25.1 | 26.9 | −3.8 | 19.4 | 49.4 |

As a test, six supercells were drawn from the harmonic phonons' own distribution of displacements, with zero-point motion. This is the rms force that the harmonic constants miss in them, as a share of the whole, at the first of 100, 300 and 600 K where it passes 40%. The test's supercell is smaller than the phonons', and has harmonic constants of its own. A large share need not shift an element's mean frequency much.

| T (K) | All atoms of S32 | Cl | V | Mn | Fe |
| --- | --- | --- | --- | --- | --- |
| 600 | 41% | 39% | 40% | 47% | 44% |

No bar covers anharmonicity beyond the quasi-harmonic level or the functional's error. The potential has no spins, so magnetic order, its heat capacity and its coupling to the lattice are left out. In S32 41% of the rms force at 600 K isn't harmonic, so its values at that temperature and above are rough. No separate long-range electric term is added to the phonons, so the splitting of longitudinal from transverse optical modes is missing at Γ and rough near it. Values above room temperature assume that the phase survives.

## Inelastic neutron scattering of polymorph S32

The phonons here are calculated in the learned interatomic potential that was used for the structure search.

A neutron that creates a phonon loses that phonon's energy, so the scattering at each momentum transfer Q maps the spectrum. For one mode of angular frequency ω and eigenvector e, the strength is |Σ b·exp(−Q·U·Q/2)·(Q·e)/√m|²·(n + 1)·ħ/(2ω). Σ runs over the primitive cell's N atoms, b is the natural element's coherent scattering length in pymatgen's table, U the atom's mean square displacement, m its mass and n the mode's occupation. The dynamical matrix is taken at Q with the atoms' positions in its phases, so e already holds the phase factor through which the atoms interfere. S(Q, E) is the sum of the strengths in an energy bin, averaged over the directions of Q, and divided by N and by the bin's width. Modes under 0.1 THz are left out.

### Polymorph S32

The phonons are the learned potential's, from a supercell of 1848 atoms. In each of 40 shells of Q, 0.25 1/Å thick, 100 vectors were drawn at random. The table gives S(Q, E) in thousandths of fm² per meV and atom, averaged over ranges of Q in 1/Å. Empty rows are skipped. Below the optical modes the scattering comes from few of the vectors, and is the least sure. Warming fills the low modes, but its thermal factor also weakens every one-phonon line, so the warm spectrum can lie under the cold one at high energies.

| Energy (meV) | 20 K, Q 0 to 2 | 20 K, Q 2 to 4 | 20 K, Q 4 to 6 | 20 K, Q 6 to 8 | 20 K, Q 8 to 10 | 300 K, Q 2 to 10 |
| --- | --- | --- | --- | --- | --- | --- |
| 0.0 to 1.2 | 0.4 | 3.8 | 219.7 | 47.7 | 290.4 | 783.2 |
| 1.2 to 2.4 | 1.5 | 26.4 | 78.7 | 153.1 | 521.0 | 741.2 |
| 2.4 to 3.7 | 2.4 | 47.9 | 172.9 | 248.9 | 480.1 | 802.4 |
| 3.7 to 4.9 | 3.7 | 71.5 | 191.6 | 412.1 | 650.5 | 902.3 |
| 4.9 to 6.1 | 8.7 | 111.4 | 251.3 | 511.9 | 794.4 | 945.8 |
| 6.1 to 7.3 | 17.9 | 112.7 | 330.8 | 630.4 | 952.6 | 974.2 |
| 7.3 to 8.5 | 10.3 | 102.7 | 245.2 | 442.8 | 584.7 | 601.5 |
| 8.5 to 9.8 | 9.6 | 82.1 | 201.5 | 355.0 | 527.1 | 450.4 |
| 9.8 to 11.0 | 9.7 | 84.4 | 224.8 | 366.1 | 541.6 | 416.9 |
| 11.0 to 12.2 | 12.0 | 95.9 | 259.0 | 439.7 | 659.9 | 436.1 |
| 12.2 to 13.4 | 14.1 | 114.6 | 287.4 | 513.9 | 792.4 | 476.8 |
| 13.4 to 14.7 | 11.9 | 91.0 | 218.0 | 390.2 | 571.3 | 338.8 |
| 14.7 to 15.9 | 10.0 | 81.1 | 189.6 | 335.6 | 482.9 | 270.9 |
| 15.9 to 17.1 | 6.7 | 50.8 | 132.4 | 219.9 | 320.4 | 173.3 |
| 17.1 to 18.3 | 9.2 | 68.0 | 165.4 | 284.1 | 420.0 | 216.7 |
| 18.3 to 19.5 | 8.2 | 58.7 | 151.4 | 275.7 | 405.8 | 203.1 |
| 19.5 to 20.8 | 8.3 | 73.8 | 173.8 | 313.2 | 459.4 | 223.8 |
| 20.8 to 22.0 | 8.4 | 69.3 | 158.8 | 291.8 | 432.8 | 202.4 |
| 22.0 to 23.2 | 4.8 | 42.5 | 102.4 | 192.4 | 280.2 | 131.5 |
| 23.2 to 24.4 | 4.5 | 29.1 | 73.9 | 138.4 | 199.0 | 90.8 |
| 24.4 to 25.6 | 6.5 | 48.2 | 128.3 | 225.7 | 334.3 | 147.3 |
| 25.6 to 26.9 | 5.8 | 41.9 | 94.8 | 179.0 | 263.9 | 113.4 |
| 26.9 to 28.1 | 5.0 | 27.8 | 75.9 | 127.0 | 191.0 | 80.0 |
| 28.1 to 29.3 | 8.2 | 51.1 | 138.0 | 248.9 | 355.3 | 146.9 |
| 29.3 to 30.5 | 7.7 | 53.4 | 137.7 | 237.0 | 354.8 | 140.4 |
| 30.5 to 31.8 | 4.7 | 29.9 | 78.7 | 139.4 | 204.7 | 78.0 |
| 31.8 to 33.0 | 5.1 | 31.0 | 78.7 | 141.2 | 205.9 | 76.4 |
| 33.0 to 34.2 | 4.0 | 22.0 | 60.2 | 102.4 | 157.6 | 55.9 |
| 34.2 to 35.4 | 5.1 | 26.2 | 63.9 | 119.6 | 165.9 | 62.5 |
| 35.4 to 36.6 | 10.1 | 48.6 | 121.4 | 229.0 | 321.0 | 118.3 |
| 36.6 to 37.9 | 3.0 | 15.9 | 47.5 | 81.9 | 116.0 | 42.1 |
| 37.9 to 39.1 | 3.6 | 14.5 | 43.0 | 76.7 | 106.7 | 37.7 |
| 39.1 to 40.3 | 4.1 | 14.7 | 45.7 | 84.5 | 115.4 | 40.8 |
| 40.3 to 41.5 | 1.2 | 4.8 | 14.3 | 26.3 | 37.4 | 12.9 |
| 41.5 to 42.7 | 1.8 | 9.7 | 25.2 | 44.3 | 65.9 | 22.1 |
| 42.7 to 44.0 | 1.7 | 9.8 | 28.5 | 46.9 | 72.1 | 23.6 |
| 44.0 to 45.2 | 0.7 | 4.1 | 11.7 | 22.2 | 32.4 | 10.3 |
| 45.2 to 46.4 | 0.2 | 1.3 | 5.8 | 8.8 | 13.2 | 4.3 |
| 46.4 to 47.6 | 0.0 | 0.3 | 1.0 | 2.4 | 3.5 | 1.0 |

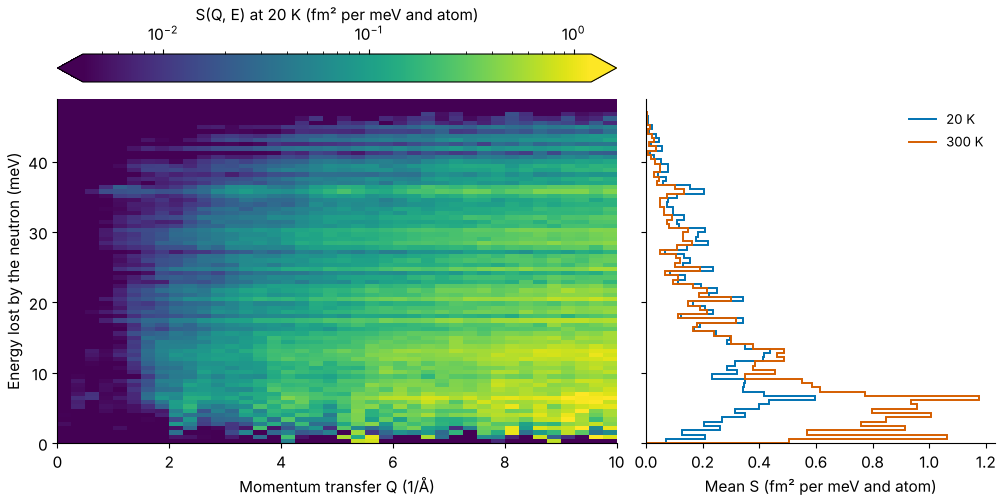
The coherent one-phonon scattering by a powder of S32 at 20 K (left, on a logarithmic scale), and its mean over Q from 2 to 10 1/Å at two temperatures (right). The speckle comes from sampling 100 vectors in each shell of Q.

These are the peaks of the mean spectrum at 20 K. A peak is a bin, 0.61 meV wide, that stands over three combined standard errors above the dip between it and any higher one. The search starts after the first bin that lies wholly above 0.1 THz, and at most the ten highest are listed.

| Energy (meV) | THz | S (fm² per meV and atom) | Standard error of S over ten batches of directions |
| --- | --- | --- | --- |
| 6.4 | 1.55 | 0.5956 | ±0.0229 |
| 13.1 | 3.17 | 0.4374 | ±0.0052 |
| 17.4 | 4.21 | 0.3441 | ±0.0053 |
| 18.6 | 4.50 | 0.2361 | ±0.0074 |
| 20.5 | 4.95 | 0.3435 | ±0.0057 |
| 21.7 | 5.24 | 0.2523 | ±0.0041 |
| 24.7 | 5.98 | 0.2382 | ±0.0044 |
| 28.4 | 6.87 | 0.2185 | ±0.0037 |
| 30.2 | 7.31 | 0.2087 | ±0.0032 |
| 35.7 | 8.64 | 0.2055 | ±0.0051 |

### Limits

As a test, six supercells were drawn from the harmonic phonons' own distribution of displacements, with zero-point motion. This is the rms force that the harmonic constants miss in them, as a share of the whole, at the first of 100, 300 and 600 K where it passes 40%. The test's supercell is smaller than the phonons', and has harmonic constants of its own. A large share need not shift an element's mean frequency much.

| T (K) | All atoms of S32 | Cl | V | Mn | Fe |
| --- | --- | --- | --- | --- | --- |
| 600 | 41% | 39% | 40% | 47% | 44% |

The bars cover the sampling alone. Incoherent scattering, absorption, scattering by several phonons and the modes' widths are left out, as is which Q and E an instrument can reach. In S32 41% of the rms force at 600 K isn't harmonic, so its values at that temperature and above are rough. No separate long-range electric term is added to the phonons, so the splitting of longitudinal from transverse optical modes is missing at Γ and rough near it. The potential has no spins, and magnetic scattering is left out.

## Powder patterns and thermal motion of polymorph S32

DFT here is VASP in r²SCAN+rVV10.

The phonons here are calculated in the learned interatomic potential that was used for the structure search.

A powder pattern is how a laboratory would recognise the phase. The lines' places follow from the cell by Bragg's law, λ = 2d sin θ, and their strengths from the structure factor F = Σ f·exp(−2π² g·U·g)·exp(2πi g·r), summed over the atoms. Here g is the reciprocal vector of length 1/d, r an atom's place, U its tensor of mean square displacements, and f its scattering strength. For X-rays f starts at the atomic number and falls with sin θ/λ, and for neutrons it's a fixed length, which doesn't grow with the atomic number. Both come from standard tables for neutral, natural atoms. The wavelength is set to λ = 1.5406 Å (copper Kα₁) throughout.

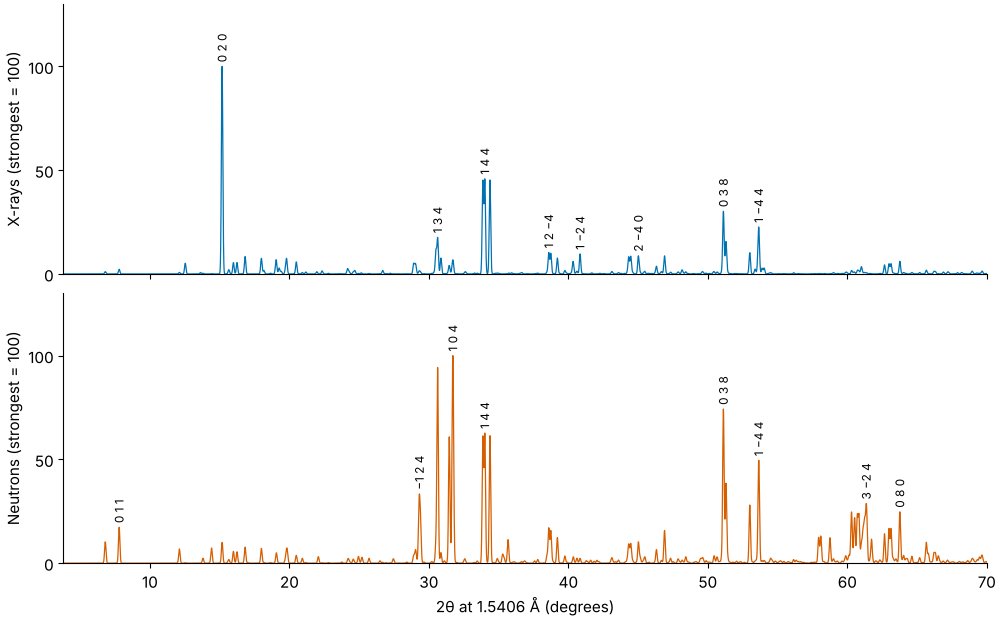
The calculated powder pattern of S32, for X-rays (top) and neutrons (bottom). Lines are given a full width of 0.12°, and some strong peaks are labelled, in the conventional cell of S32, by the reflection that adds the most at their top.

### Polymorph S32

DFT's static cell, in P1, has a = 6.164, b = 12.782 and c = 14.156 Å, with α = 65.1°, β = 89.7° and γ = 84.7°. The thermal strain comes from the learned potential's phonons in twelve strained cells. To first order it is the elastic compliance times Σ E·γ/V, where E is a mode's energy with its zero-point part, γ its Grüneisen tensor and V the volume. At 300 K that gives 0.13%, 0.81% and 0.90% along a, b and c. The cell then has a = 6.173, b = 12.885 and c = 14.284 Å, with α = 65.6°, β = 90.2° and γ = 84.6°, which is 2.2% larger in volume. The fractional coordinates are left as DFT's.

#### Thermal motion

An atom of mass m has U = Σ E·e·e*/(m·ω²), averaged over the mesh's wave vectors and summed over the branches, where E is a mode's energy with its zero-point part and e the atom's part of its eigenvector. These come from the learned potential's harmonic phonons, on a mesh of 12×6×6. A finite mesh misses a little of the longest waves' motion. At 300 K the distinct sites have the following, in Å², with B = 8π²U for the mean.

| Element and Wyckoff letter | x | y | z | Least U | Middle | Greatest | Mean U | B |
| --- | --- | --- | --- | --- | --- | --- | --- | --- |
| Cl a | 0.5170 | 0.3693 | 0.3552 | 0.0135 | 0.0153 | 0.0261 | 0.0183 | 1.45 |
| Cl a | 0.8111 | 0.6057 | 0.7629 | 0.0137 | 0.0174 | 0.0294 | 0.0202 | 1.59 |
| Cl a | 0.4751 | 0.3705 | 0.8541 | 0.0139 | 0.0172 | 0.0291 | 0.0201 | 1.58 |
| Cl a | 0.3895 | 0.1090 | 0.8243 | 0.0143 | 0.0168 | 0.0279 | 0.0197 | 1.55 |
| Cl a | 0.9824 | 0.3701 | 0.4851 | 0.0138 | 0.0151 | 0.0252 | 0.0181 | 1.43 |
| Cl a | 0.0219 | 0.3725 | 0.7211 | 0.0131 | 0.0144 | 0.0267 | 0.0181 | 1.43 |
| Cl a | 0.2821 | 0.6098 | 0.8814 | 0.0136 | 0.0161 | 0.0184 | 0.0161 | 1.27 |
| Cl a | 0.0494 | 0.8709 | 0.9136 | 0.0143 | 0.0173 | 0.0281 | 0.0199 | 1.57 |
| Cl a | 0.4837 | 0.3715 | 0.5921 | 0.0139 | 0.0146 | 0.0253 | 0.0179 | 1.42 |
| Cl a | 0.7813 | 0.6075 | 0.0175 | 0.0141 | 0.0159 | 0.0178 | 0.0159 | 1.26 |
| Cl a | 0.0084 | 0.3701 | 0.9699 | 0.0135 | 0.0158 | 0.0186 | 0.0160 | 1.26 |
| Cl a | 0.8451 | 0.1077 | 0.9527 | 0.0136 | 0.0151 | 0.0262 | 0.0183 | 1.45 |
| Cl a | 0.7694 | 0.6053 | 0.2649 | 0.0135 | 0.0151 | 0.0259 | 0.0182 | 1.44 |
| Cl a | 0.3134 | 0.6081 | 0.1369 | 0.0143 | 0.0177 | 0.0294 | 0.0205 | 1.62 |
| Cl a | 0.2713 | 0.6049 | 0.6374 | 0.0130 | 0.0142 | 0.0262 | 0.0178 | 1.41 |
| Cl a | 0.5815 | 0.8695 | 0.7967 | 0.0142 | 0.0161 | 0.0180 | 0.0161 | 1.27 |
| Cl a | 0.5928 | 0.8720 | 0.0419 | 0.0135 | 0.0149 | 0.0263 | 0.0182 | 1.44 |
| Cl a | 0.8849 | 0.1081 | 0.1881 | 0.0139 | 0.0147 | 0.0252 | 0.0179 | 1.42 |
| Cl a | 0.5510 | 0.8697 | 0.5424 | 0.0139 | 0.0183 | 0.0298 | 0.0207 | 1.63 |
| Cl a | 0.3079 | 0.6046 | 0.3986 | 0.0136 | 0.0152 | 0.0264 | 0.0184 | 1.45 |
| Cl a | 0.0573 | 0.8695 | 0.1743 | 0.0140 | 0.0154 | 0.0273 | 0.0189 | 1.49 |
| Cl a | 0.0997 | 0.8732 | 0.4091 | 0.0132 | 0.0145 | 0.0266 | 0.0181 | 1.43 |
| Cl a | 0.3474 | 0.1063 | 0.3249 | 0.0131 | 0.0146 | 0.0258 | 0.0178 | 1.41 |
| Cl a | 0.9727 | 0.3687 | 0.2257 | 0.0143 | 0.0169 | 0.0280 | 0.0197 | 1.56 |
| Cl a | 0.5593 | 0.8722 | 0.2798 | 0.0140 | 0.0147 | 0.0260 | 0.0182 | 1.44 |
| Cl a | 0.8879 | 0.1057 | 0.4511 | 0.0137 | 0.0170 | 0.0295 | 0.0201 | 1.58 |
| Cl a | 0.0852 | 0.8714 | 0.6580 | 0.0135 | 0.0158 | 0.0180 | 0.0158 | 1.25 |
| Cl a | 0.8108 | 0.6087 | 0.4990 | 0.0141 | 0.0148 | 0.0268 | 0.0186 | 1.47 |
| Cl a | 0.8582 | 0.1096 | 0.7049 | 0.0140 | 0.0159 | 0.0185 | 0.0161 | 1.27 |
| Cl a | 0.3595 | 0.1104 | 0.5688 | 0.0137 | 0.0160 | 0.0183 | 0.0160 | 1.26 |
| Cl a | 0.3824 | 0.1054 | 0.0866 | 0.0137 | 0.0153 | 0.0258 | 0.0182 | 1.44 |
| Cl a | 0.5038 | 0.3681 | 0.1093 | 0.0141 | 0.0159 | 0.0183 | 0.0161 | 1.27 |
| V a | 0.1483 | 0.4909 | 0.8008 | 0.0102 | 0.0126 | 0.0176 | 0.0135 | 1.06 |
| V a | 0.1396 | 0.4883 | 0.5569 | 0.0120 | 0.0125 | 0.0174 | 0.0140 | 1.10 |
| V a | 0.2252 | 0.9918 | 0.4883 | 0.0103 | 0.0128 | 0.0175 | 0.0135 | 1.07 |
| V a | 0.2150 | 0.9891 | 0.2446 | 0.0120 | 0.0127 | 0.0176 | 0.0141 | 1.11 |
| Mn a | 0.1443 | 0.4899 | 0.0655 | 0.0123 | 0.0158 | 0.0303 | 0.0194 | 1.54 |
| Mn a | 0.6434 | 0.4893 | 0.9256 | 0.0121 | 0.0152 | 0.0299 | 0.0191 | 1.51 |
| Mn a | 0.2212 | 0.9905 | 0.7528 | 0.0122 | 0.0156 | 0.0295 | 0.0191 | 1.51 |
| Mn a | 0.7201 | 0.9892 | 0.6132 | 0.0120 | 0.0154 | 0.0308 | 0.0194 | 1.53 |
| Fe a | 0.6426 | 0.4877 | 0.1910 | 0.0120 | 0.0137 | 0.0211 | 0.0156 | 1.23 |
| Fe a | 0.6462 | 0.4858 | 0.4347 | 0.0127 | 0.0140 | 0.0219 | 0.0162 | 1.28 |
| Fe a | 0.7199 | 0.9909 | 0.8776 | 0.0120 | 0.0137 | 0.0211 | 0.0156 | 1.23 |
| Fe a | 0.7217 | 0.9858 | 0.1226 | 0.0127 | 0.0140 | 0.0219 | 0.0162 | 1.28 |

| T (K) | Mean U of Cl | Mean U of V | Mean U of Mn | Mean U of Fe |
| --- | --- | --- | --- | --- |
| 0 | 0.0034 | 0.0023 | 0.0029 | 0.0025 |
| 100 | 0.0069 | 0.0052 | 0.0070 | 0.0059 |
| 200 | 0.0124 | 0.0094 | 0.0130 | 0.0108 |
| 300 | 0.0181 | 0.0138 | 0.0193 | 0.0159 |
| 400 | 0.0239 | 0.0182 | 0.0255 | 0.0211 |
| 600 | 0.0357 | 0.0272 | 0.0382 | 0.0315 |
| 900 | 0.0534 | 0.0406 | 0.0571 | 0.0471 |

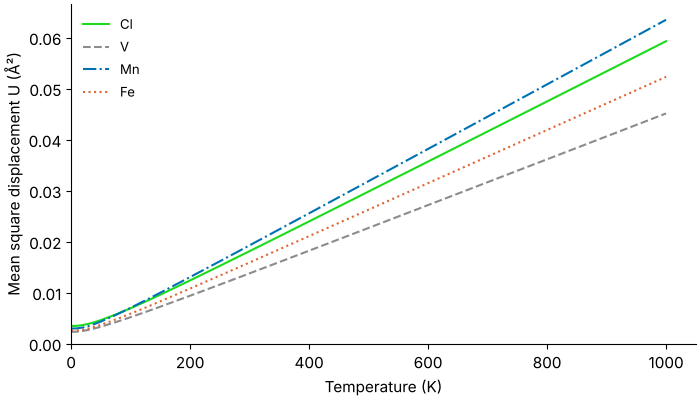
The harmonic mean square displacement along one direction in S32, averaged over directions and over each element's atoms. What remains at 0 K is zero-point motion.

#### The strongest X-ray line, worked through

For 0 2 0, d = 5.8338 Å, so 2θ = 15.18° and sin θ/λ = 0.0857 per Å. Each element's sum is over its atoms in the calculated cell of 44, and holds their phases and thermal factors.

| Element | f (electrons) | Sum, real part | Imaginary part |
| --- | --- | --- | --- |
| Cl | 15.66 | 2.607 | −0.367 |
| V | 21.01 | 3.928 | −0.494 |
| Mn | 23.14 | 3.898 | −0.505 |
| Fe | 24.20 | 3.901 | −0.615 |

Adding f times each sum gives |F| = 310.9 electrons. The line's strength is |F|² times the number of equivalent reflections, 2, times the Lorentz and polarisation factor (1 + cos²2θ)/(sin²θ·cos θ) = 111.8. Neutrons have the same form without the factor 1 + cos²2θ.

#### Lines

From 2θ = 3.1° to 70°, 179 distinct reflections reach 1% of the strongest for X-rays or for neutrons. These are the 150 strongest. Reflections that overlap are listed apart.

| h k l | d (Å) | 2θ (°) | Equivalents | X-ray F (electrons) | X-ray strength (strongest = 100) | Neutron F (fm) | Neutron strength (strongest = 100) |
| --- | --- | --- | --- | --- | --- | --- | --- |
| 0 0 1 | 12.9913 | 6.80 | 2 | 14.7 | 1.1 | 21.2 | 12.0 |
| 0 1 1 | 11.3329 | 7.79 | 2 | 23.8 | 2.3 | 31.5 | 20.2 |
| 0 1 −1 | 7.3018 | 12.11 | 2 | 21.1 | 0.7 | 30.7 | 8.0 |
| 0 1 2 | 7.0576 | 12.53 | 2 | 58.1 | 5.2 | 5.7 | 0.3 |
| 0 2 1 | 6.4099 | 13.80 | 2 | 16.7 | 0.4 | 20.6 | 2.8 |
| 1 0 0 | 6.1388 | 14.42 | 2 | 11.9 | 0.2 | 37.7 | 8.5 |
| 0 2 0 | 5.8338 | 15.18 | 2 | 310.9 | 100.0 | 46.4 | 11.7 |
| 1 0 −1 | 5.6538 | 15.66 | 2 | 41.5 | 1.7 | 19.1 | 1.9 |
| 1 1 1 | 5.5398 | 15.99 | 2 | 76.6 | 5.5 | 36.7 | 6.6 |
| 1 0 1 | 5.4523 | 16.24 | 2 | 78.1 | 5.5 | 36.7 | 6.4 |
| −1 1 1 | 5.2661 | 16.82 | 2 | 100.2 | 8.4 | 45.1 | 9.0 |
| 1 1 −1 | 4.9267 | 17.99 | 2 | 101.5 | 7.5 | 46.3 | 8.3 |
| 0 1 −2 | 4.8786 | 18.17 | 2 | 48.4 | 1.7 | 9.4 | 0.3 |
| 1 1 2 | 4.6598 | 19.03 | 2 | 74.0 | 3.6 | 7.9 | 0.2 |
| 1 2 1 | 4.6513 | 19.07 | 2 | 74.8 | 3.6 | 35.8 | 4.5 |
| −1 1 2 | 4.6042 | 19.26 | 2 | 66.9 | 2.8 | 4.1 | 0.1 |
| 1 −1 1 | 4.4999 | 19.71 | 2 | 54.9 | 1.8 | 24.5 | 2.0 |
| 0 2 3 | 4.4811 | 19.80 | 2 | 107.9 | 7.0 | 41.1 | 5.5 |
| 1 2 0 | 4.4682 | 19.85 | 2 | 11.0 | 0.1 | 36.7 | 4.3 |
| 0 0 3 | 4.3304 | 20.49 | 2 | 101.9 | 5.8 | 38.2 | 4.4 |
| 0 3 1 | 4.2416 | 20.93 | 2 | 23.7 | 0.3 | 28.9 | 2.4 |
| 1 −2 0 | 4.0242 | 22.07 | 2 | 12.3 | 0.1 | 37.5 | 3.7 |
| 1 1 −2 | 3.9752 | 22.35 | 2 | 56.2 | 1.5 | 9.5 | 0.2 |
| 1 −1 2 | 3.6805 | 24.16 | 2 | 71.9 | 2.0 | 5.8 | 0.1 |
| 1 2 3 | 3.6751 | 24.20 | 2 | 38.5 | 0.6 | 32.0 | 2.2 |
| 1 0 −3 | 3.6195 | 24.57 | 2 | 49.5 | 0.9 | 32.8 | 2.3 |
| 1 3 2 | 3.6026 | 24.69 | 2 | 63.8 | 1.5 | 11.0 | 0.3 |
| −1 2 3 | 3.5661 | 24.95 | 2 | 27.4 | 0.3 | 42.9 | 3.8 |
| 0 1 4 | 3.5309 | 25.20 | 2 | 11.6 | 0.0 | 29.4 | 1.7 |
| 0 2 4 | 3.5288 | 25.22 | 2 | 6.6 | 0.0 | 26.2 | 1.4 |
| 1 0 3 | 3.4628 | 25.71 | 2 | 28.0 | 0.3 | 37.0 | 2.7 |
| 0 0 4 | 3.2478 | 27.44 | 2 | 15.7 | 0.1 | 32.2 | 1.8 |
| −1 1 4 | 3.0868 | 28.90 | 2 | 109.7 | 3.3 | 45.9 | 3.3 |
| 1 2 4 | 3.0755 | 29.01 | 2 | 105.2 | 3.0 | 49.6 | 3.8 |
| 2 0 0 | 3.0694 | 29.07 | 2 | 102.5 | 2.8 | 57.4 | 5.1 |
| 2 1 0 | 3.0477 | 29.28 | 2 | 49.7 | 0.7 | 105.3 | 16.8 |
| −1 2 4 | 3.0434 | 29.32 | 2 | 57.0 | 0.9 | 118.0 | 21.1 |
| 1 1 4 | 3.0353 | 29.40 | 2 | 54.7 | 0.8 | 115.8 | 20.2 |
| 1 0 −4 | 2.9282 | 30.50 | 2 | 211.6 | 10.8 | 80.9 | 9.2 |
| 0 4 0 | 2.9169 | 30.62 | 2 | 164.3 | 6.5 | 267.6 | 100.0 |
| 1 3 4 | 2.9161 | 30.63 | 2 | 205.5 | 10.1 | 77.3 | 8.3 |
| 2 −1 0 | 2.8949 | 30.86 | 2 | 180.2 | 7.7 | 65.7 | 5.9 |
| 2 2 0 | 2.8413 | 31.46 | 2 | 129.0 | 3.8 | 228.8 | 69.5 |
| −1 3 4 | 2.8209 | 31.69 | 2 | 129.5 | 3.7 | 222.9 | 65.1 |
| 1 0 4 | 2.8166 | 31.74 | 2 | 131.9 | 3.9 | 225.3 | 66.3 |
| 1 4 0 | 2.7482 | 32.56 | 2 | 11.8 | 0.0 | 36.6 | 1.7 |
| 1 1 −4 | 2.6444 | 33.87 | 2 | 479.1 | 44.2 | 246.2 | 70.1 |
| 1 4 4 | 2.6337 | 34.01 | 2 | 483.7 | 44.7 | 249.9 | 71.7 |
| 2 −2 0 | 2.6065 | 34.38 | 2 | 492.6 | 45.3 | 252.4 | 71.8 |
| 2 3 0 | 2.5419 | 35.28 | 2 | 4.1 | 0.0 | 66.7 | 4.8 |
| 1 3 5 | 2.5347 | 35.38 | 2 | 11.6 | 0.0 | 38.2 | 1.6 |
| −1 4 4 | 2.5153 | 35.67 | 2 | 6.1 | 0.0 | 81.1 | 6.9 |
| 1 −1 4 | 2.5138 | 35.69 | 2 | 3.6 | 0.0 | 77.3 | 6.3 |
| −2 3 1 | 2.3778 | 37.80 | 2 | 22.0 | 0.1 | 38.8 | 1.4 |
| −2 1 4 | 2.3391 | 38.45 | 2 | 18.3 | 0.0 | 41.0 | 1.5 |
| 0 1 −5 | 2.3383 | 38.47 | 2 | 72.0 | 0.8 | 50.8 | 2.4 |
| 1 2 −4 | 2.3309 | 38.60 | 2 | 264.5 | 10.1 | 143.2 | 18.7 |
| 1 5 4 | 2.3223 | 38.74 | 2 | 260.7 | 9.8 | 141.2 | 18.0 |
| 2 −3 0 | 2.2957 | 39.21 | 2 | 234.3 | 7.7 | 127.2 | 14.3 |
| 0 5 5 | 2.2666 | 39.74 | 2 | 79.3 | 0.9 | 56.8 | 2.8 |
| 2 4 0 | 2.2341 | 40.34 | 2 | 213.6 | 6.0 | 49.4 | 2.1 |
| 1 1 −5 | 2.2325 | 40.37 | 2 | 17.6 | 0.0 | 44.7 | 1.7 |
| 2 2 −3 | 2.2193 | 40.62 | 2 | 99.0 | 1.3 | 57.0 | 2.7 |
| 1 −2 4 | 2.2079 | 40.84 | 2 | 196.2 | 4.9 | 41.7 | 1.4 |
| −1 5 4 | 2.2078 | 40.84 | 2 | 191.5 | 4.7 | 38.1 | 1.2 |
| 1 5 5 | 2.1693 | 41.60 | 2 | 16.9 | 0.0 | 45.8 | 1.7 |
| −2 4 3 | 2.0968 | 43.11 | 2 | 93.2 | 1.0 | 53.0 | 2.1 |
| 2 5 3 | 2.0465 | 44.22 | 2 | 76.0 | 0.6 | 44.4 | 1.4 |
| 1 3 −4 | 2.0420 | 44.32 | 2 | 270.2 | 7.8 | 115.0 | 9.4 |
| 2 −2 3 | 2.0392 | 44.39 | 2 | 87.9 | 0.8 | 50.7 | 1.8 |
| 1 6 4 | 2.0354 | 44.47 | 2 | 275.4 | 8.0 | 119.4 | 10.1 |
| 2 0 −5 | 2.0307 | 44.58 | 2 | 59.7 | 0.4 | 45.1 | 1.4 |
| 2 −4 0 | 2.0121 | 45.02 | 2 | 289.9 | 8.6 | 127.9 | 11.4 |
| 3 0 1 | 2.0069 | 45.14 | 2 | 86.7 | 0.8 | 61.6 | 2.6 |
| −3 1 1 | 1.9927 | 45.48 | 2 | 107.1 | 1.1 | 71.8 | 3.5 |
| 2 5 0 | 1.9588 | 46.31 | 2 | 193.9 | 3.6 | 107.1 | 7.6 |
| 0 6 0 | 1.9446 | 46.67 | 2 | 104.4 | 1.0 | 48.6 | 1.5 |
| 1 −3 4 | 1.9363 | 46.88 | 2 | 211.0 | 4.2 | 117.1 | 8.9 |
| −1 6 4 | 1.9355 | 46.90 | 2 | 214.7 | 4.3 | 119.9 | 9.3 |
| 2 1 −5 | 1.9194 | 47.32 | 2 | 81.7 | 0.6 | 65.0 | 2.7 |
| 1 4 7 | 1.8986 | 47.87 | 2 | 100.5 | 0.9 | 50.3 | 1.6 |
| −1 1 7 | 1.8882 | 48.15 | 2 | 86.1 | 0.7 | 49.6 | 1.5 |
| 2 5 5 | 1.8784 | 48.42 | 2 | 87.6 | 0.7 | 74.3 | 3.4 |
| 0 3 −5 | 1.8364 | 49.60 | 2 | 76.2 | 0.5 | 60.5 | 2.2 |
| 2 6 3 | 1.8341 | 49.67 | 2 | 80.1 | 0.5 | 48.5 | 1.4 |
| 3 −2 1 | 1.8074 | 50.45 | 2 | 99.0 | 0.8 | 77.7 | 3.4 |
| 2 4 −3 | 1.7890 | 51.01 | 2 | 98.9 | 0.8 | 67.8 | 2.6 |
| −3 1 4 | 1.7856 | 51.11 | 2 | 439.9 | 14.9 | 273.3 | 41.8 |
| 0 3 8 | 1.7855 | 51.12 | 2 | 443.6 | 15.1 | 282.4 | 44.6 |
| 3 2 4 | 1.7796 | 51.30 | 2 | 443.7 | 15.0 | 277.5 | 42.8 |
| 0 7 5 | 1.7786 | 51.33 | 2 | 66.2 | 0.3 | 52.4 | 1.5 |
| −3 3 1 | 1.7758 | 51.42 | 2 | 104.8 | 0.8 | 75.7 | 3.2 |
| 2 6 0 | 1.7262 | 53.01 | 2 | 379.7 | 10.2 | 246.0 | 31.9 |
| 3 1 −4 | 1.7149 | 53.38 | 2 | 182.1 | 2.3 | 31.6 | 0.5 |
| 3 4 4 | 1.7086 | 53.60 | 2 | 185.5 | 2.4 | 35.0 | 0.6 |
| 0 1 8 | 1.7083 | 53.61 | 2 | 183.8 | 2.3 | 39.7 | 0.8 |
| 1 −4 4 | 1.7075 | 53.63 | 2 | 365.4 | 9.2 | 240.1 | 29.8 |
| −1 7 4 | 1.7065 | 53.67 | 2 | 363.1 | 9.1 | 238.5 | 29.4 |
| 0 5 8 | 1.7063 | 53.67 | 2 | 189.6 | 2.5 | 45.1 | 1.1 |
| −3 3 4 | 1.7000 | 53.89 | 2 | 201.1 | 2.8 | 51.3 | 1.4 |
| 3 0 4 | 1.6957 | 54.03 | 2 | 198.2 | 2.7 | 48.4 | 1.2 |
| −2 6 3 | 1.6828 | 54.48 | 2 | 88.2 | 0.5 | 58.7 | 1.7 |
| 1 5 −4 | 1.5903 | 57.94 | 2 | 55.2 | 0.2 | 175.0 | 14.0 |
| 1 8 4 | 1.5864 | 58.10 | 2 | 58.2 | 0.2 | 178.5 | 14.5 |
| 2 −6 0 | 1.5702 | 58.76 | 2 | 52.3 | 0.2 | 178.4 | 14.3 |
| 3 5 −1 | 1.5645 | 58.99 | 2 | 88.1 | 0.4 | 66.1 | 1.9 |
| −2 2 8 | 1.5434 | 59.88 | 2 | 21.2 | 0.0 | 85.8 | 3.2 |
| 2 4 8 | 1.5378 | 60.12 | 2 | 26.2 | 0.0 | 92.9 | 3.7 |
| 4 0 0 | 1.5347 | 60.26 | 2 | 16.7 | 0.0 | 101.9 | 4.5 |
| 3 3 −4 | 1.5336 | 60.30 | 2 | 76.0 | 0.3 | 220.7 | 21.0 |
| 2 7 0 | 1.5334 | 60.31 | 2 | 153.2 | 1.2 | 95.6 | 3.9 |
| 1 3 9 | 1.5315 | 60.39 | 2 | 61.7 | 0.2 | 64.8 | 1.8 |
| 3 6 1 | 1.5297 | 60.47 | 2 | 79.7 | 0.3 | 67.7 | 2.0 |
| −1 4 9 | 1.5292 | 60.49 | 2 | 83.7 | 0.4 | 85.8 | 3.2 |
| 3 6 4 | 1.5284 | 60.53 | 2 | 79.8 | 0.3 | 225.1 | 21.7 |
| 0 1 −8 | 1.5242 | 60.71 | 2 | 87.4 | 0.4 | 227.5 | 22.1 |
| 4 2 0 | 1.5238 | 60.73 | 2 | 154.0 | 1.2 | 78.6 | 2.6 |
| 2 −3 5 | 1.5216 | 60.83 | 2 | 72.7 | 0.3 | 67.8 | 2.0 |
| 0 7 8 | 1.5214 | 60.83 | 2 | 89.2 | 0.4 | 229.3 | 22.3 |
| 1 −5 4 | 1.5180 | 60.99 | 2 | 169.4 | 1.5 | 107.4 | 4.9 |
| 2 2 8 | 1.5177 | 61.00 | 2 | 120.0 | 0.7 | 61.8 | 1.6 |
| −1 8 4 | 1.5170 | 61.03 | 2 | 174.1 | 1.6 | 111.7 | 5.3 |
| −2 1 8 | 1.5148 | 61.13 | 2 | 68.9 | 0.2 | 195.0 | 16.1 |
| −3 5 4 | 1.5124 | 61.24 | 2 | 74.6 | 0.3 | 219.3 | 20.2 |
| 3 −2 4 | 1.5101 | 61.34 | 2 | 76.5 | 0.3 | 222.1 | 20.7 |
| 2 5 8 | 1.5088 | 61.40 | 2 | 71.1 | 0.3 | 197.0 | 16.3 |
| 1 2 9 | 1.5043 | 61.60 | 2 | 55.2 | 0.2 | 58.6 | 1.4 |
| 4 −1 0 | 1.5014 | 61.73 | 2 | 54.0 | 0.1 | 176.9 | 13.0 |
| −2 7 5 | 1.4886 | 62.33 | 2 | 68.4 | 0.2 | 60.9 | 1.5 |
| 4 3 0 | 1.4813 | 62.66 | 2 | 297.3 | 4.3 | 198.9 | 16.1 |
| −2 5 8 | 1.4746 | 62.99 | 2 | 316.8 | 4.8 | 217.8 | 19.2 |
| 2 1 8 | 1.4715 | 63.13 | 2 | 316.3 | 4.8 | 218.0 | 19.1 |
| 4 0 −3 | 1.4684 | 63.28 | 2 | 87.1 | 0.4 | 75.8 | 2.3 |
| 0 8 0 | 1.4584 | 63.76 | 2 | 359.6 | 6.0 | 257.4 | 26.3 |
| 2 6 8 | 1.4580 | 63.78 | 2 | 5.7 | 0.0 | 62.3 | 1.5 |
| 4 3 3 | 1.4528 | 64.04 | 2 | 118.8 | 0.7 | 94.7 | 3.5 |
| 4 1 −3 | 1.4496 | 64.20 | 2 | 83.2 | 0.3 | 73.0 | 2.1 |
| 4 −2 0 | 1.4475 | 64.30 | 2 | 5.1 | 0.0 | 77.0 | 2.3 |
| −3 3 7 | 1.4410 | 64.63 | 2 | 113.0 | 0.6 | 87.5 | 3.0 |
| 3 2 7 | 1.4300 | 65.18 | 2 | 123.0 | 0.7 | 89.1 | 3.1 |
| 1 6 −4 | 1.4210 | 65.65 | 2 | 42.7 | 0.1 | 112.3 | 4.8 |
| 4 4 0 | 1.4207 | 65.67 | 2 | 190.0 | 1.6 | 128.4 | 6.3 |
| 1 9 4 | 1.4180 | 65.81 | 2 | 42.3 | 0.1 | 111.1 | 4.7 |
| −2 6 8 | 1.4105 | 66.20 | 2 | 150.7 | 1.0 | 105.5 | 4.2 |
| 2 0 8 | 1.4083 | 66.32 | 2 | 158.8 | 1.1 | 113.0 | 4.8 |
| 2 −7 0 | 1.4046 | 66.52 | 2 | 37.1 | 0.1 | 99.5 | 3.7 |
| 4 3 5 | 1.3544 | 69.32 | 2 | 65.2 | 0.2 | 70.4 | 1.7 |
| −4 2 5 | 1.3521 | 69.46 | 2 | 80.7 | 0.3 | 78.1 | 2.1 |
| 4 0 −5 | 1.3494 | 69.62 | 2 | 75.1 | 0.2 | 72.3 | 1.8 |
| 4 5 0 | 1.3485 | 69.67 | 2 | 179.2 | 1.2 | 89.6 | 2.8 |

### Limits

As a test, six supercells were drawn from the harmonic phonons' own distribution of displacements, with zero-point motion. This is the rms force that the harmonic constants miss in them, as a share of the whole, at the first of 100, 300 and 600 K where it passes 40%. The test's supercell is smaller than the phonons', and has harmonic constants of its own. A large share need not shift an element's mean frequency much.

| T (K) | All atoms of S32 | Cl | V | Mn | Fe |
| --- | --- | --- | --- | --- | --- |
| 600 | 41% | 39% | 40% | 47% | 44% |

Texture, absorption, anomalous scattering and diffuse scattering are left out. The neutron pattern is the nuclei's alone, with no magnetic lines. In S32 41% of the rms force at 600 K isn't harmonic, so its values at that temperature and above are rough. No separate long-range electric term is added to the phonons, so the splitting of longitudinal from transverse optical modes is missing at Γ and rough near it. Fluorescence from Fe and Mn would raise the background at this wavelength (copper Kα₁).

## Local structure and the atoms' vibrations of polymorph S32

The phonons here are calculated in the learned interatomic potential that was used for the structure search.

Total scattering and X-ray absorption fine structure see distances between atoms, blurred by vibration. Neighbours tend to move together, so the blur is less than their separate motions would give. For two atoms joined by the unit vector d, the mean square relative displacement is σ² = d·U₁·d + d·U₂·d − 2⟨(d·u₁)(d·u₂)⟩, where U is an atom's own mean square displacement and the last term is summed over all the phonons with their phases.

### Polymorph S32

The phonons are the learned potential's, from a supercell of 1848 atoms and a mesh of 12×6×6 wave vectors. Distances are those of its static structure, with no thermal expansion.

#### Near contacts

Each row is a set of contacts that symmetry makes equal, in the first shell of its two elements. Two elements are listed if their shortest distance is within 1.25 times the larger of their nearest-neighbour distances. A shell ends at the widest gap in their distances that begins within 1.35 times the shortest. σ² is in Å². The last column is the share of the two atoms' separate motion at 300 K that their moving together removes.

| Pair | Length (Å) | In the primitive cell | σ² at 20 K | σ² at 100 K | σ² at 200 K | σ² at 300 K | σ² at 450 K | σ² at 600 K | Correlation |
| --- | --- | --- | --- | --- | --- | --- | --- | --- | --- |
| V–Cl | 2.325 | 1 | 0.0026 | 0.0028 | 0.0034 | 0.0044 | 0.0061 | 0.0080 | 84% |
| V–Cl | 2.329 | 1 | 0.0029 | 0.0031 | 0.0042 | 0.0055 | 0.0078 | 0.0102 | 80% |
| V–Cl | 2.330 | 1 | 0.0029 | 0.0032 | 0.0043 | 0.0057 | 0.0081 | 0.0105 | 79% |
| V–Cl | 2.332 | 1 | 0.0027 | 0.0028 | 0.0035 | 0.0046 | 0.0064 | 0.0083 | 84% |
| V–Cl | 2.335 | 1 | 0.0029 | 0.0032 | 0.0043 | 0.0057 | 0.0080 | 0.0105 | 80% |
| V–Cl | 2.338 | 1 | 0.0030 | 0.0033 | 0.0044 | 0.0059 | 0.0083 | 0.0108 | 80% |
| V–Cl | 2.345 | 1 | 0.0029 | 0.0032 | 0.0043 | 0.0057 | 0.0081 | 0.0105 | 80% |
| V–Cl | 2.345 | 1 | 0.0029 | 0.0032 | 0.0043 | 0.0057 | 0.0081 | 0.0105 | 80% |
| V–Cl | 2.350 | 1 | 0.0027 | 0.0028 | 0.0036 | 0.0047 | 0.0065 | 0.0084 | 83% |
| V–Cl | 2.357 | 1 | 0.0027 | 0.0029 | 0.0037 | 0.0048 | 0.0066 | 0.0086 | 83% |
| V–Cl | 2.369 | 1 | 0.0029 | 0.0031 | 0.0041 | 0.0054 | 0.0076 | 0.0099 | 81% |
| V–Cl | 2.373 | 1 | 0.0029 | 0.0032 | 0.0042 | 0.0055 | 0.0078 | 0.0101 | 81% |
| V–Cl | 2.378 | 1 | 0.0028 | 0.0031 | 0.0040 | 0.0053 | 0.0075 | 0.0098 | 80% |
| V–Cl | 2.380 | 1 | 0.0029 | 0.0031 | 0.0041 | 0.0054 | 0.0075 | 0.0098 | 80% |
| V–Cl | 2.398 | 1 | 0.0030 | 0.0033 | 0.0044 | 0.0059 | 0.0083 | 0.0109 | 79% |
| V–Cl | 2.399 | 1 | 0.0029 | 0.0032 | 0.0042 | 0.0056 | 0.0078 | 0.0102 | 80% |
| V–Cl | 2.399 | 1 | 0.0030 | 0.0033 | 0.0045 | 0.0060 | 0.0084 | 0.0110 | 79% |
| V–Cl | 2.403 | 1 | 0.0030 | 0.0032 | 0.0042 | 0.0056 | 0.0079 | 0.0103 | 80% |
| V–Cl | 2.405 | 1 | 0.0031 | 0.0034 | 0.0047 | 0.0063 | 0.0089 | 0.0117 | 78% |
| V–Cl | 2.411 | 1 | 0.0032 | 0.0036 | 0.0049 | 0.0066 | 0.0094 | 0.0123 | 77% |
| V–Cl | 2.429 | 1 | 0.0031 | 0.0033 | 0.0045 | 0.0060 | 0.0084 | 0.0110 | 79% |
| V–Cl | 2.433 | 1 | 0.0031 | 0.0033 | 0.0045 | 0.0060 | 0.0085 | 0.0110 | 78% |
| V–Cl | 2.435 | 1 | 0.0030 | 0.0032 | 0.0042 | 0.0056 | 0.0079 | 0.0102 | 79% |
| V–Cl | 2.441 | 1 | 0.0030 | 0.0032 | 0.0043 | 0.0057 | 0.0080 | 0.0104 | 79% |
| Mn–Cl | 2.438 | 1 | 0.0032 | 0.0036 | 0.0049 | 0.0067 | 0.0095 | 0.0124 | 81% |
| Mn–Cl | 2.438 | 1 | 0.0033 | 0.0036 | 0.0050 | 0.0067 | 0.0096 | 0.0125 | 82% |
| Mn–Cl | 2.441 | 1 | 0.0033 | 0.0036 | 0.0050 | 0.0068 | 0.0097 | 0.0127 | 81% |
| Mn–Cl | 2.443 | 1 | 0.0033 | 0.0036 | 0.0050 | 0.0068 | 0.0097 | 0.0127 | 81% |
| Mn–Cl | 2.446 | 1 | 0.0033 | 0.0037 | 0.0051 | 0.0069 | 0.0098 | 0.0129 | 81% |
| Mn–Cl | 2.449 | 1 | 0.0033 | 0.0037 | 0.0051 | 0.0070 | 0.0100 | 0.0130 | 81% |
| Mn–Cl | 2.463 | 1 | 0.0034 | 0.0038 | 0.0053 | 0.0073 | 0.0104 | 0.0136 | 80% |
| Mn–Cl | 2.464 | 1 | 0.0034 | 0.0039 | 0.0054 | 0.0074 | 0.0106 | 0.0139 | 81% |
| Mn–Cl | 2.505 | 1 | 0.0036 | 0.0042 | 0.0062 | 0.0085 | 0.0123 | 0.0162 | 75% |
| Mn–Cl | 2.510 | 1 | 0.0037 | 0.0043 | 0.0063 | 0.0088 | 0.0126 | 0.0166 | 74% |
| Mn–Cl | 2.515 | 1 | 0.0037 | 0.0044 | 0.0065 | 0.0090 | 0.0129 | 0.0170 | 74% |
| Mn–Cl | 2.515 | 1 | 0.0037 | 0.0044 | 0.0065 | 0.0090 | 0.0129 | 0.0170 | 74% |
| Mn–Cl | 2.517 | 1 | 0.0037 | 0.0043 | 0.0063 | 0.0088 | 0.0126 | 0.0166 | 74% |
| Mn–Cl | 2.517 | 1 | 0.0037 | 0.0043 | 0.0064 | 0.0088 | 0.0127 | 0.0167 | 74% |
| Mn–Cl | 2.521 | 1 | 0.0037 | 0.0044 | 0.0064 | 0.0089 | 0.0128 | 0.0168 | 73% |
| Mn–Cl | 2.526 | 1 | 0.0037 | 0.0044 | 0.0065 | 0.0091 | 0.0131 | 0.0172 | 73% |
| Mn–Cl | 2.574 | 1 | 0.0044 | 0.0055 | 0.0086 | 0.0121 | 0.0177 | 0.0234 | 65% |
| Mn–Cl | 2.575 | 1 | 0.0044 | 0.0055 | 0.0087 | 0.0123 | 0.0179 | 0.0236 | 66% |
| Mn–Cl | 2.585 | 1 | 0.0045 | 0.0057 | 0.0090 | 0.0128 | 0.0187 | 0.0247 | 64% |
| Mn–Cl | 2.597 | 1 | 0.0046 | 0.0061 | 0.0097 | 0.0138 | 0.0202 | 0.0267 | 63% |
| Mn–Cl | 2.601 | 1 | 0.0045 | 0.0057 | 0.0091 | 0.0128 | 0.0188 | 0.0248 | 64% |
| Mn–Cl | 2.603 | 1 | 0.0045 | 0.0058 | 0.0092 | 0.0130 | 0.0190 | 0.0251 | 64% |
| Mn–Cl | 2.610 | 1 | 0.0046 | 0.0059 | 0.0094 | 0.0134 | 0.0196 | 0.0259 | 63% |
| Mn–Cl | 2.627 | 1 | 0.0048 | 0.0064 | 0.0102 | 0.0146 | 0.0214 | 0.0283 | 60% |
| Fe–Cl | 2.336 | 1 | 0.0029 | 0.0031 | 0.0041 | 0.0054 | 0.0076 | 0.0098 | 82% |
| Fe–Cl | 2.340 | 1 | 0.0029 | 0.0031 | 0.0041 | 0.0055 | 0.0077 | 0.0101 | 82% |
| Fe–Cl | 2.343 | 1 | 0.0030 | 0.0033 | 0.0044 | 0.0059 | 0.0083 | 0.0109 | 80% |
| Fe–Cl | 2.344 | 1 | 0.0029 | 0.0032 | 0.0042 | 0.0056 | 0.0079 | 0.0102 | 81% |
| Fe–Cl | 2.344 | 1 | 0.0030 | 0.0033 | 0.0044 | 0.0059 | 0.0084 | 0.0110 | 80% |
| Fe–Cl | 2.344 | 1 | 0.0029 | 0.0032 | 0.0042 | 0.0056 | 0.0079 | 0.0102 | 81% |
| Fe–Cl | 2.344 | 1 | 0.0030 | 0.0033 | 0.0044 | 0.0059 | 0.0083 | 0.0109 | 80% |
| Fe–Cl | 2.345 | 1 | 0.0030 | 0.0033 | 0.0044 | 0.0059 | 0.0084 | 0.0109 | 80% |
| Fe–Cl | 2.352 | 1 | 0.0030 | 0.0033 | 0.0045 | 0.0060 | 0.0085 | 0.0111 | 80% |
| Fe–Cl | 2.352 | 1 | 0.0030 | 0.0033 | 0.0045 | 0.0061 | 0.0086 | 0.0112 | 80% |
| Fe–Cl | 2.353 | 1 | 0.0031 | 0.0034 | 0.0047 | 0.0063 | 0.0089 | 0.0116 | 79% |
| Fe–Cl | 2.355 | 1 | 0.0031 | 0.0034 | 0.0047 | 0.0064 | 0.0091 | 0.0119 | 79% |
| Fe–Cl | 2.390 | 1 | 0.0033 | 0.0038 | 0.0053 | 0.0072 | 0.0104 | 0.0136 | 76% |
| Fe–Cl | 2.393 | 1 | 0.0033 | 0.0038 | 0.0054 | 0.0073 | 0.0105 | 0.0138 | 75% |
| Fe–Cl | 2.402 | 1 | 0.0034 | 0.0039 | 0.0056 | 0.0077 | 0.0111 | 0.0145 | 75% |
| Fe–Cl | 2.402 | 1 | 0.0035 | 0.0040 | 0.0058 | 0.0080 | 0.0115 | 0.0151 | 75% |
| Fe–Cl | 2.403 | 1 | 0.0035 | 0.0040 | 0.0057 | 0.0078 | 0.0112 | 0.0147 | 75% |
| Fe–Cl | 2.410 | 1 | 0.0036 | 0.0042 | 0.0062 | 0.0086 | 0.0124 | 0.0162 | 74% |
| Fe–Cl | 2.411 | 1 | 0.0036 | 0.0042 | 0.0061 | 0.0084 | 0.0120 | 0.0158 | 75% |
| Fe–Cl | 2.412 | 1 | 0.0036 | 0.0042 | 0.0062 | 0.0086 | 0.0123 | 0.0162 | 73% |
| Fe–Cl | 2.464 | 1 | 0.0038 | 0.0045 | 0.0068 | 0.0094 | 0.0136 | 0.0179 | 69% |
| Fe–Cl | 2.469 | 1 | 0.0038 | 0.0046 | 0.0068 | 0.0095 | 0.0137 | 0.0181 | 68% |
| Fe–Cl | 2.471 | 1 | 0.0038 | 0.0046 | 0.0069 | 0.0097 | 0.0140 | 0.0184 | 68% |
| Fe–Cl | 2.482 | 1 | 0.0040 | 0.0048 | 0.0073 | 0.0103 | 0.0149 | 0.0196 | 66% |

Where a shell is narrow, a measurement sees its thermal σ² and the static variance of its lengths added together. By kind, and split at any gap of over 0.2 Å, these are:

| Pair | Contacts in the primitive cell | Mean length (Å) | Static variance (Å²) | Thermal σ² at 20 K (Å²) | At 300 K | Range of lengths (Å) | Range of σ² at 300 K |
| --- | --- | --- | --- | --- | --- | --- | --- |
| V–Cl | 24 | 2.377 | 0.0014 | 0.0029 | 0.0056 | 2.325 to 2.441 | 0.0044 to 0.0066 |
| Mn–Cl | 24 | 2.520 | 0.0038 | 0.0038 | 0.0096 | 2.438 to 2.627 | 0.0067 to 0.0146 |
| Fe–Cl | 24 | 2.386 | 0.0022 | 0.0033 | 0.0072 | 2.336 to 2.482 | 0.0054 to 0.0103 |

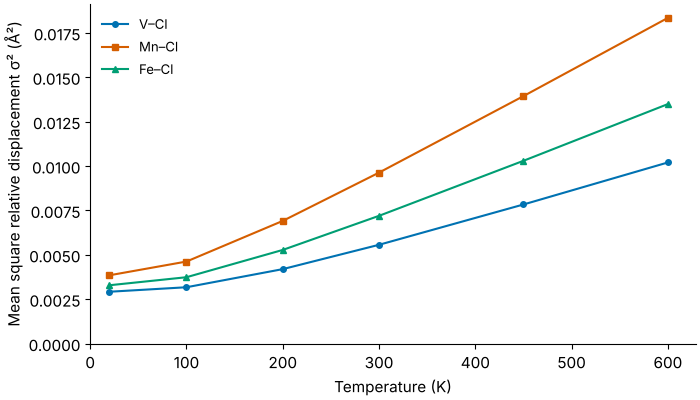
The mean σ² of each kind of near contact in S32. A stiff bond has a small value that rises slowly.

#### Pair distribution

Every pair within 13.5 Å adds a Gaussian of variance σ² at its distance. With ρᵢⱼ(r) the pairs of two elements per Å and per atom, each counted from both of its atoms, ρ the atoms per Å³ and w an element's weight, G(r) = Σ wᵢ·wⱼ·ρᵢⱼ(r)/(⟨w⟩²·r) − 4πr·ρ. Here ρ = 1/22.806. For X-rays w is taken as the atomic number, and for neutrons it is the natural element's scattering length in pymatgen's table. That length is negative for Mn and V, whose pairs with the other elements give negative peaks. At 300 K, in 1/Å²:

| r (Å) | X-rays | neutrons |
| --- | --- | --- |
| 1.20 | −0.66 | −0.66 |
| 1.30 | −0.72 | −0.72 |
| 1.40 | −0.77 | −0.77 |
| 1.50 | −0.83 | −0.83 |
| 1.60 | −0.88 | −0.88 |
| 1.70 | −0.94 | −0.94 |
| 1.80 | −0.99 | −0.99 |
| 1.90 | −1.05 | −1.05 |
| 2.00 | −1.10 | −1.10 |
| 2.10 | −1.14 | −1.14 |
| 2.20 | −0.61 | −0.79 |
| 2.30 | 2.43 | 0.88 |
| 2.40 | 4.32 | 0.86 |
| 2.50 | 2.12 | −1.12 |
| 2.60 | 0.03 | −1.79 |
| 2.70 | −0.99 | −1.71 |
| 2.80 | −1.42 | −1.61 |
| 2.90 | −1.58 | −1.60 |
| 3.00 | −1.60 | −1.55 |
| 3.10 | −1.31 | −0.89 |
| 3.20 | −0.38 | 1.10 |
| 3.30 | 0.94 | 3.65 |
| 3.40 | 2.14 | 5.06 |
| 3.50 | 2.70 | 4.84 |
| 3.60 | 2.19 | 4.00 |
| 3.70 | 1.22 | 2.96 |
| 3.80 | 0.10 | 1.46 |
| 3.90 | −0.95 | −0.12 |
| 4.00 | −1.48 | −1.25 |
| 4.10 | −1.30 | −1.79 |
| 4.20 | −0.61 | −1.93 |
| 4.30 | −0.07 | −1.91 |
| 4.40 | −0.17 | −1.86 |
| 4.50 | −0.71 | −1.81 |
| 4.60 | −1.07 | −1.47 |
| 4.70 | −0.96 | −0.77 |
| 4.80 | −0.84 | −0.48 |
| 4.90 | −0.92 | −0.49 |
| 5.00 | −1.05 | −0.35 |
| 5.10 | −1.27 | −0.40 |
| 5.20 | −1.37 | −0.85 |
| 5.30 | −1.02 | −1.36 |
| 5.40 | −0.25 | −1.69 |
| 5.50 | 0.54 | −1.68 |
| 5.60 | 1.20 | −1.35 |
| 5.70 | 1.58 | −0.77 |
| 5.80 | 1.64 | 0.26 |
| 5.90 | 1.83 | 1.96 |
| 6.00 | 2.32 | 3.93 |
| 6.10 | 2.47 | 5.02 |
| 6.20 | 1.71 | 4.35 |
| 6.30 | 0.22 | 2.29 |
| 6.40 | −1.19 | 0.17 |
| 6.50 | −1.83 | −0.97 |
| 6.60 | −1.63 | −1.02 |
| 6.70 | −0.96 | −0.46 |
| 6.80 | −0.34 | 0.02 |
| 6.90 | −0.04 | 0.12 |
| 7.00 | 0.01 | −0.10 |
| 7.10 | 0.04 | −0.46 |
| 7.20 | 0.16 | −0.85 |
| 7.30 | 0.31 | −1.25 |
| 7.40 | 0.37 | −1.59 |
| 7.50 | 0.32 | −1.69 |
| 7.60 | 0.16 | −1.33 |
| 7.70 | −0.08 | −0.53 |
| 7.80 | −0.22 | 0.41 |
| 7.90 | −0.21 | 0.98 |
| 8.00 | −0.10 | 0.87 |

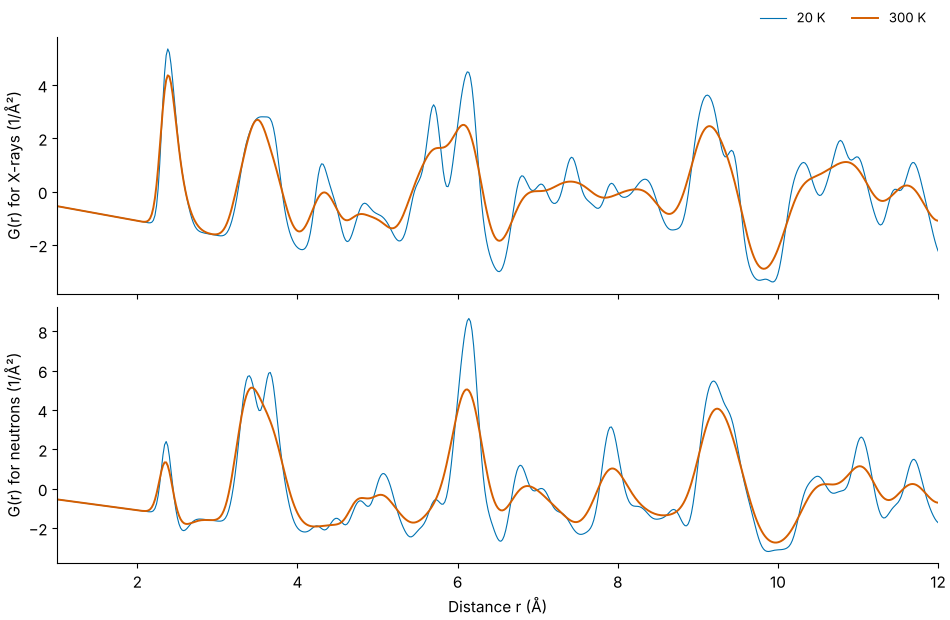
The reduced pair distribution function of S32 at 20 and 300 K, weighted for X-rays and for neutrons. The peaks' widths come from harmonic vibration alone, with no instrument's blur.

#### Kinetic energies and isotopes

An atom's kinetic energy K is half of its share of every mode's energy, and its mean force constant is its mass times its mean square angular frequency. K exceeds the classical 3kT/2 by an amount that, when hot, goes as the force constant over the mass, so among one element's sites the stiffest draws the heavy isotopes most. Modes too soft to count elsewhere are given their classical energy here. For a nominal isotope one unit heavier than the element's mean mass m, whether or not it has one, ln β = (K/kT − 3/2)/(m + 1), to first order in the mass. For the first site below at 300 K that is (41.844/25.852 − 1.5)/(35.45 + 1) = 3.25×10⁻³. Between two phases at equilibrium the difference of their 1000 ln β is the vibrational part of the fractionation, per thousand. In the heaviest elements the nucleus's size matters more.

| Element | Atoms | Nearest neighbour (Å) | K at 20 K (meV) | K at 300 K | K at 600 K | Force constant (N/m) | 1000 ln β at 300 K | At 600 K |
| --- | --- | --- | --- | --- | --- | --- | --- | --- |
| Cl | 1 | 2.343 | 17.482 | 41.844 | 79.118 | 88 | 3.25 | 0.83 |
| Cl | 1 | 2.357 | 17.025 | 41.778 | 79.085 | 87 | 3.18 | 0.81 |
| Cl | 1 | 2.325 | 17.246 | 41.877 | 79.138 | 90 | 3.29 | 0.84 |
| Cl | 1 | 2.336 | 17.122 | 41.771 | 79.081 | 86 | 3.18 | 0.81 |
| Cl | 1 | 2.335 | 17.571 | 41.907 | 79.152 | 90 | 3.32 | 0.85 |
| Cl | 1 | 2.373 | 18.097 | 42.104 | 79.254 | 96 | 3.53 | 0.90 |
| Cl | 1 | 2.441 | 17.795 | 41.768 | 79.074 | 86 | 3.17 | 0.81 |
| Cl | 1 | 2.344 | 16.915 | 41.696 | 79.042 | 84 | 3.10 | 0.79 |
| Cl | 1 | 2.352 | 17.812 | 41.974 | 79.186 | 92 | 3.39 | 0.86 |
| Cl | 1 | 2.469 | 17.516 | 41.640 | 79.008 | 82 | 3.04 | 0.77 |
| Cl | 1 | 2.429 | 17.787 | 41.772 | 79.077 | 86 | 3.18 | 0.81 |
| Cl | 1 | 2.344 | 17.470 | 41.838 | 79.115 | 88 | 3.25 | 0.83 |
| Cl | 1 | 2.345 | 17.643 | 41.898 | 79.146 | 90 | 3.31 | 0.84 |
| Cl | 1 | 2.344 | 16.868 | 41.692 | 79.040 | 84 | 3.09 | 0.79 |
| Cl | 1 | 2.329 | 18.277 | 42.169 | 79.288 | 98 | 3.60 | 0.92 |
| Cl | 1 | 2.482 | 17.219 | 41.540 | 78.956 | 79 | 2.93 | 0.74 |
| Cl | 1 | 2.344 | 17.686 | 41.917 | 79.156 | 91 | 3.33 | 0.85 |
| Cl | 1 | 2.353 | 17.742 | 41.946 | 79.171 | 91 | 3.36 | 0.86 |
| Cl | 1 | 2.332 | 17.018 | 41.797 | 79.096 | 87 | 3.20 | 0.82 |
| Cl | 1 | 2.345 | 17.572 | 41.913 | 79.155 | 90 | 3.33 | 0.85 |
| Cl | 1 | 2.338 | 17.378 | 41.858 | 79.127 | 89 | 3.27 | 0.83 |
| Cl | 1 | 2.369 | 18.213 | 42.151 | 79.279 | 98 | 3.58 | 0.91 |
| Cl | 1 | 2.330 | 18.086 | 42.095 | 79.250 | 96 | 3.52 | 0.90 |
| Cl | 1 | 2.340 | 17.041 | 41.740 | 79.065 | 85 | 3.14 | 0.80 |
| Cl | 1 | 2.352 | 17.786 | 41.974 | 79.186 | 92 | 3.39 | 0.86 |
| Cl | 1 | 2.350 | 17.179 | 41.843 | 79.119 | 88 | 3.25 | 0.83 |
| Cl | 1 | 2.433 | 17.930 | 41.814 | 79.099 | 87 | 3.22 | 0.82 |
| Cl | 1 | 2.355 | 17.567 | 41.900 | 79.148 | 90 | 3.31 | 0.84 |
| Cl | 1 | 2.464 | 17.329 | 41.583 | 78.978 | 80 | 2.98 | 0.75 |
| Cl | 1 | 2.435 | 17.901 | 41.805 | 79.094 | 87 | 3.21 | 0.82 |
| Cl | 1 | 2.345 | 17.500 | 41.878 | 79.136 | 89 | 3.29 | 0.84 |
| Cl | 1 | 2.471 | 17.282 | 41.562 | 78.968 | 80 | 2.95 | 0.75 |
| V | 1 | 2.325 | 21.543 | 43.540 | 80.005 | 200 | 3.55 | 0.91 |
| V | 1 | 2.335 | 20.867 | 43.281 | 79.871 | 189 | 3.35 | 0.86 |
| V | 1 | 2.330 | 21.516 | 43.533 | 80.002 | 199 | 3.54 | 0.91 |
| V | 1 | 2.338 | 20.834 | 43.273 | 79.867 | 188 | 3.35 | 0.86 |
| Mn | 1 | 2.438 | 14.341 | 41.009 | 78.690 | 99 | 1.54 | 0.39 |
| Mn | 1 | 2.449 | 14.270 | 40.971 | 78.670 | 98 | 1.52 | 0.39 |
| Mn | 1 | 2.438 | 14.369 | 41.012 | 78.691 | 99 | 1.54 | 0.39 |
| Mn | 1 | 2.446 | 14.240 | 40.967 | 78.668 | 97 | 1.51 | 0.38 |
| Fe | 1 | 2.340 | 17.324 | 41.986 | 79.195 | 146 | 2.18 | 0.56 |
| Fe | 1 | 2.352 | 16.535 | 41.729 | 79.063 | 134 | 2.01 | 0.51 |
| Fe | 1 | 2.336 | 17.307 | 41.982 | 79.193 | 146 | 2.18 | 0.56 |
| Fe | 1 | 2.352 | 16.521 | 41.726 | 79.062 | 134 | 2.01 | 0.51 |

### Limits

As a test, six supercells were drawn from the harmonic phonons' own distribution of displacements, with zero-point motion. This is the rms force that the harmonic constants miss in them, as a share of the whole, at the first of 100, 300 and 600 K where it passes 40%. The test's supercell is smaller than the phonons', and has harmonic constants of its own. A large share need not shift an element's mean frequency much.

| T (K) | All atoms of S32 | Cl | V | Mn | Fe |
| --- | --- | --- | --- | --- | --- |
| 600 | 41% | 39% | 40% | 47% | 44% |

The motion is harmonic, so the peaks are symmetric. These values have no error bar of their own. The potential has no spins, so magnetic order, its heat capacity and its coupling to the lattice are left out. In S32 41% of the rms force at 600 K isn't harmonic, so its values at that temperature and above are rough. No separate long-range electric term is added to the phonons, so the splitting of longitudinal from transverse optical modes is missing at Γ and rough near it.

## Optical properties of MnVFeCl8 in polymorph S32

It is one ordered structure, in space group P1.

#### Set-up

The cell has 44 atoms, and these vectors in Å, which fix the axes x, y and z and all fractional coordinates: a₁ = (6.1641, 0.0131, -0.0017); a₂ = (1.1464, 12.7301, 0.0248); a₃ = (0.0533, 5.9458, 12.8464). The ground state is that of r²SCAN+rVV10 in VASP, at 600 eV on a 3×2×2 mesh, with 400 valence electrons. A Hubbard U − J of 1.5 eV on the d shell of V, 1.7 eV on the d shell of Mn and 2.5 eV on the d shell of Fe is added, as calculated in VASP for this composition (for V chosen within the range tried to match half of HSE06's gap; for Mn and Fe chosen within the range tried to match HSE06's moment), and the structure is kept as it was relaxed, without a U and with the relaxation's own spins. The spins are in the lowest collinear order that was found for a cell of 44 atoms, with opposed sublattices.

```
       N       E                     dE             d eps       ncg     rms          rms(c)
DAV:   1    -0.427699693753E+03   -0.42770E+03   -0.35384E-04 13695   0.170E-01    0.219E-02
DAV:   2    -0.427699694225E+03   -0.47160E-06   -0.22951E-05  8070   0.561E-02    0.180E-02
DAV:   3    -0.427699695706E+03   -0.14814E-05   -0.16517E-05  7665   0.804E-02    0.107E-02
DAV:   4    -0.427699696969E+03   -0.12624E-05   -0.70182E-06  6165   0.274E-02    0.103E-02
DAV:   5    -0.427699697783E+03   -0.81406E-06   -0.35904E-06  5475   0.291E-02
   1 F= -.42769970E+03 E0= -.42769970E+03  d E =-.245020E-50  mag=     8.0000
```

Its density was then held while many empty bands were found on other meshes. ε₂ is the sum of the squared dipoles of all the vertical transitions at each energy, broadened by Gaussians of 0.1 eV, since tetrahedra need too much memory in so large a cell. This treats electrons and holes as independent, so it has no excitons, no local fields and no transitions that need a phonon. These are the optical run's main settings.

```
ENCUT = 600
NBANDS = 486
ISMEAR = 0
SIGMA = 0.1
ISPIN = 2
LDAU = True
LDAUL = -1 2 2 2
LDAUU = 0.0 1.5 1.7 2.5
METAGGA = R2SCAN
LUSE_VDW = True
BPARAM = 11.95
CPARAM = 0.0093
ICHARG = 11
LOPTICS = True
OMEGAMAX = 120
NEDOS = 12001
CSHIFT = 1e-06
```

#### Convergence

On the 2×1×1 mesh VASP's real part begins with the static tensor:

```
  frequency dependent      REAL DIELECTRIC FUNCTION (independent particle, no local field effects) density-density
     E(ev)        X           Y           Z
    0.000000    4.594051    4.045029    4.493447
```

On the 3×2×2 mesh VASP's real part begins with the static tensor:

```
  frequency dependent      REAL DIELECTRIC FUNCTION (independent particle, no local field effects) density-density
     E(ev)        X           Y           Z
    0.000000    4.563387    4.032512    4.452662
```

| Mesh | Distinct points | Bands | Complete to (eV) | Least direct gap (eV) | ε₁(0) along x | Along y | Along z | Mean |
| --- | --- | --- | --- | --- | --- | --- | --- | --- |
| 2×1×1 | 2 | 510 | 23.79 | 1.301 | 4.593 | 4.044 | 4.492 | 4.377 |
| 3×2×2 | 8 | 540 | 24.88 | 1.312 | 4.562 | 4.032 | 4.452 | 4.349 |

A run is complete up to its top band's lowest level, measured from the valence top. VASP rounds the number of bands up to suit its processors, so two meshes can have unlike numbers. The finer mesh is the one used from here on. As a check, the static limit was also summed directly from the dipoles at the mesh's points, as ε = 1 + (8π e²/V) Σ w r²/ΔE, where r² is the squared dipole as a mean over x, y and z, with e² = 14.400 eV Å, V = 1006.94 Å³ and w each point's weight with its spins. That gives 4.349, against 4.350 from VASP. Up to 21 eV, where both runs are complete, this sum is 4.313 on the coarser mesh and 4.279 on the finer. The table shows how this sum and the oscillator strengths build up with the transitions' energy.

| Up to (eV) | ε₁(0) so far | Electrons' worth of strength |
| --- | --- | --- |
| 2 | 1.212 | 0.46 |
| 3 | 1.455 | 1.67 |
| 4 | 1.760 | 4.40 |
| 5 | 2.028 | 8.30 |
| 6 | 2.312 | 14.62 |
| 7 | 2.530 | 21.25 |
| 8 | 2.696 | 28.11 |
| 9 | 2.859 | 36.76 |
| 10 | 3.069 | 50.72 |
| 12 | 3.522 | 90.73 |
| 14 | 3.896 | 136.65 |
| 16 | 4.107 | 170.65 |
| 18 | 4.204 | 190.82 |
| 20 | 4.260 | 205.57 |
| 22 | 4.293 | 216.24 |
| 24 | 4.312 | 223.32 |
| 26 | 4.323 | 228.19 |
| 28 | 4.328 | 230.99 |
| 30 | 4.330 | 231.99 |
| all | 4.349 | 263.78 |

A complete set of bands would give about the cell's 400 electrons, so 136 are missing, all in transitions above 24.88 eV. One electron's strength at the energy ΔE adds (4π e² ħ²/mV)/ΔE² = 1.37 eV²/ΔE² to the static permittivity. So the permittivity here is too low, by at most 136 × 1.37/24.88² = 0.30, and by less as far as those transitions lie higher.

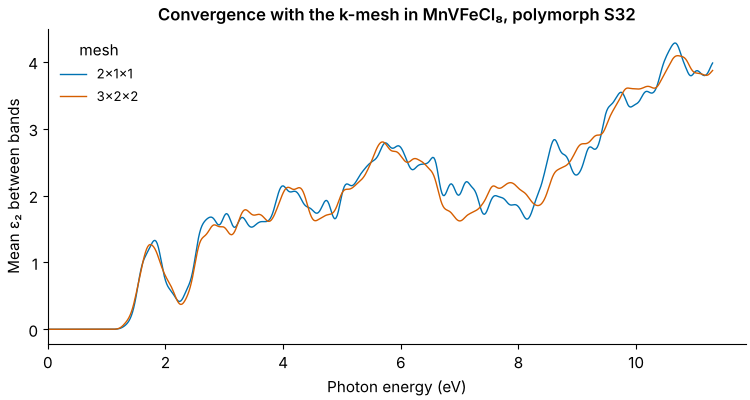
The mean ε₂ of transitions between bands on each k-mesh, as calculated, with no shift and no further smoothing.

#### The gap

The band edges were sought on the finer mesh and in a further run at the held density, at Γ and at the points where the band edges lay without a U. These are VASP's levels in eV round the gap, where the edges and the least direct gap lie.

```
 spin component 1
 k-point     6 :       0.3333    0.0000    0.5000
  band No.  band energies     occupation
    203       1.9798      1.00000
    204       1.9978      1.00000
    205       3.3101      0.00000
    206       3.3182      0.00000
 spin component 1
 k-point     1 :       0.3333    0.0000    0.0000
  band No.  band energies     occupation
    203       1.9592      1.00000
    204       1.9872      1.00000
    205       3.2987      0.00000
    206       3.3168      0.00000
```

So r²SCAN+rVV10+U has the valence top at (0.333, 0, 0.5), spin 1 and the conduction bottom at (0.333, 0, 0), spin 1, and its gap is 3.2987 − 1.9978 = 1.301 eV. The least direct gap is 1.312 eV, at (0.333, 0, 0), spin 1.

A semilocal functional tends to make gaps too narrow, so the levels were calculated again in the hybrid HSE06, with no U. A gap needs fewer k-points than a spectrum does. It was run at 500 eV on a 2×1×1 mesh, with the points where the band edges lay without a U added at no weight where the mesh lacks them. r²SCAN+U was run first with the same settings and no rVV10, to give the starting orbitals and a gap to compare with.

```
 spin component 1
 k-point     1 :       0.0000    0.0000    0.0000
  band No.  band energies     occupation
    203       1.9295      1.00000
    204       1.9914      1.00000
    205       3.3427      0.00000
    206       3.3615      0.00000
 k-point     2 :       0.5000    0.0000    0.0000
  band No.  band energies     occupation
    203       1.8967      1.00000
    204       1.9627      1.00000
    205       3.3069      0.00000
    206       3.3222      0.00000
 k-point     3 :       0.2500    0.0000    0.0000
  band No.  band energies     occupation
    203       1.9311      1.00000
    204       1.9812      1.00000
    205       3.3391      0.00000
    206       3.3636      0.00000
 k-point     4 :       0.0000    0.5000    0.0000
  band No.  band energies     occupation
    203       1.9504      1.00000
    204       2.0367      1.00000
    205       3.3471      0.00000
    206       3.3586      0.00000
 spin component 2
 k-point     1 :       0.0000    0.0000    0.0000
  band No.  band energies     occupation
    195       0.9721      1.00000
    196       1.0203      1.00000
    197       4.5943      0.00000
    198       4.6886      0.00000
 k-point     2 :       0.5000    0.0000    0.0000
  band No.  band energies     occupation
    195       0.9933      1.00000
    196       1.0534      1.00000
    197       4.5888      0.00000
    198       4.6445      0.00000
 k-point     3 :       0.2500    0.0000    0.0000
  band No.  band energies     occupation
    195       1.0077      1.00000
    196       1.0694      1.00000
    197       4.5930      0.00000
    198       4.6542      0.00000
 k-point     4 :       0.0000    0.5000    0.0000
  band No.  band energies     occupation
    195       0.9698      1.00000
    196       1.0610      1.00000
    197       4.5947      0.00000
    198       4.6888      0.00000
```

Its gap is 3.3069 − 2.0367 = 1.270 eV, and its least direct gap among these few points 1.310 eV. The hybrid then took these settings and cycles.

```
ENCUT = 500
NBANDS = 240
ISPIN = 2
GGA = PE
LHFCALC = True
HFSCREEN = 0.20787
PRECFOCK = Fast
```

```
       N       E                     dE             d eps       ncg     rms          rms(c)
DAV:   1    -0.299312555195E+03   -0.29931E+03   -0.51591E+00  6376   0.221E+01    0.300E+00
DAV:   2    -0.299409516087E+03   -0.96961E-01   -0.77350E-01  7616   0.651E+00    0.411E+00
DAV:   3    -0.299402742493E+03    0.67736E-02   -0.86689E-02  7440   0.276E+00    0.412E+00
DAV:   4    -0.299399919908E+03    0.28226E-02   -0.23429E-02  5848   0.186E+00    0.383E+00
DAV:   5    -0.299402205918E+03   -0.22860E-02   -0.11733E-02  4776   0.119E+00    0.350E+00
DAV:   6    -0.299406128465E+03   -0.39225E-02   -0.91538E-03  4368   0.846E-01    0.320E+00
DAV:   7    -0.299410354266E+03   -0.42258E-02   -0.50450E-03  3712   0.678E-01    0.294E+00
DAV:   8    -0.299414977977E+03   -0.46237E-02   -0.54426E-03  3544   0.611E-01    0.272E+00
DAV:   9    -0.299419954058E+03   -0.49761E-02   -0.40265E-03  3368   0.652E-01    0.253E+00
DAV:  10    -0.299425492026E+03   -0.55380E-02   -0.65145E-03  3840   0.617E-01    0.238E+00
DAV:  11    -0.299431307500E+03   -0.58155E-02   -0.48067E-03  3600   0.661E-01    0.226E+00
DAV:  12    -0.299437550374E+03   -0.62429E-02   -0.78771E-03  3776   0.630E-01    0.217E+00
DAV:  13    -0.299443777260E+03   -0.62269E-02   -0.51303E-03  3640   0.676E-01    0.211E+00
DAV:  14    -0.299449944370E+03   -0.61671E-02   -0.59443E-03  3712   0.642E-01    0.206E+00
DAV:  15    -0.299456004149E+03   -0.60598E-02   -0.69199E-03  3920   0.674E-01    0.203E+00
DAV:  16    -0.299461902630E+03   -0.58985E-02   -0.77310E-03  3736   0.661E-01    0.201E+00
DAV:  17    -0.299467288113E+03   -0.53855E-02   -0.59077E-03  3704   0.688E-01    0.200E+00
DAV:  18    -0.299472151989E+03   -0.48639E-02   -0.62678E-03  3880   0.660E-01    0.199E+00
DAV:  19    -0.299476433092E+03   -0.42811E-02   -0.67895E-03  3880   0.662E-01    0.198E+00
DAV:  20    -0.299480193999E+03   -0.37609E-02   -0.73375E-03  3952   0.648E-01    0.197E+00
DAV:  21    -0.299483209007E+03   -0.30150E-02   -0.60515E-03  3920   0.651E-01    0.196E+00
DAV:  22    -0.299485449089E+03   -0.22401E-02   -0.49797E-03  3712   0.619E-01    0.194E+00
DAV:  23    -0.299487035775E+03   -0.15867E-02   -0.59890E-03  3832   0.601E-01    0.191E+00
DAV:  24    -0.299488141338E+03   -0.11056E-02   -0.69977E-03  3840   0.572E-01    0.189E+00
DAV:  25    -0.299488637121E+03   -0.49578E-03   -0.49397E-03  3680   0.590E-01    0.186E+00
DAV:  26    -0.299488509034E+03    0.12809E-03   -0.42141E-03  3712   0.565E-01    0.182E+00
DAV:  27    -0.299487971984E+03    0.53705E-03   -0.49147E-03  3720   0.547E-01    0.178E+00
DAV:  28    -0.299487169118E+03    0.80287E-03   -0.52139E-03  3656   0.522E-01    0.174E+00
DAV:  29    -0.299486119626E+03    0.10495E-02   -0.48456E-03  3704   0.518E-01    0.169E+00
DAV:  30    -0.299484803517E+03    0.13161E-02   -0.37535E-03  3376   0.495E-01    0.164E+00
DAV:  31    -0.299483322405E+03    0.14811E-02   -0.40605E-03  3512   0.476E-01    0.159E+00
DAV:  32    -0.299481711019E+03    0.16114E-02   -0.30080E-03  3448   0.454E-01    0.153E+00
DAV:  33    -0.299480163038E+03    0.15480E-02   -0.43818E-03  3320   0.447E-01    0.148E+00
DAV:  34    -0.299478570879E+03    0.15922E-02   -0.30655E-03  3216   0.450E-01    0.143E+00
DAV:  35    -0.299476970535E+03    0.16003E-02   -0.27217E-03  3128   0.431E-01    0.138E+00
DAV:  36    -0.299475403400E+03    0.15671E-02   -0.27112E-03  3184   0.414E-01    0.132E+00
DAV:  37    -0.299473901102E+03    0.15023E-02   -0.25549E-03  2960   0.404E-01    0.127E+00
DAV:  38    -0.299472538469E+03    0.13626E-02   -0.29059E-03  3208   0.400E-01    0.122E+00
DAV:  39    -0.299471230562E+03    0.13079E-02   -0.21776E-03  2792   0.396E-01    0.117E+00
DAV:  40    -0.299469987069E+03    0.12435E-02   -0.16796E-03  2680   0.374E-01    0.111E+00
DAV:  41    -0.299468864234E+03    0.11228E-02   -0.22881E-03  2912   0.372E-01    0.106E+00
DAV:  42    -0.299467827774E+03    0.10365E-02   -0.16982E-03  2520   0.361E-01    0.101E+00
DAV:  43    -0.299466916664E+03    0.91111E-03   -0.19707E-03  2568   0.348E-01    0.969E-01
DAV:  44    -0.299466109036E+03    0.80763E-03   -0.20028E-03  2608   0.350E-01    0.922E-01
DAV:  45    -0.299465347479E+03    0.76156E-03   -0.11369E-03  2328   0.331E-01    0.876E-01
DAV:  46    -0.299464723375E+03    0.62410E-03   -0.18974E-03  2488   0.323E-01    0.836E-01
DAV:  47    -0.299464152250E+03    0.57113E-03   -0.12431E-03  2392   0.325E-01    0.790E-01
DAV:  48    -0.299463698744E+03    0.45351E-03   -0.16667E-03  2472   0.315E-01    0.752E-01
DAV:  49    -0.299463326687E+03    0.37206E-03   -0.14530E-03  2448   0.311E-01    0.718E-01
DAV:  50    -0.299463017983E+03    0.30870E-03   -0.13109E-03  2384   0.309E-01    0.685E-01
DAV:  51    -0.299462774902E+03    0.24308E-03   -0.11821E-03  2240   0.295E-01    0.651E-01
DAV:  52    -0.299462558942E+03    0.21596E-03   -0.84382E-04  2240   0.287E-01    0.618E-01
DAV:  53    -0.299462414441E+03    0.14450E-03   -0.11568E-03  2304   0.278E-01    0.591E-01
DAV:  54    -0.299462331916E+03    0.82525E-04   -0.11424E-03  2320   0.277E-01
   1 F= -.29946233E+03 E0= -.29946233E+03  d E =-.102764E-18  mag=     8.0000
```

These are its levels at every point that was run.

```
 spin component 1
 k-point     1 :       0.0000    0.0000    0.0000
  band No.  band energies     occupation
    203       1.3063      1.00000
    204       1.3293      1.00000
    205       3.5051      0.00000
    206       3.5152      0.00000
 k-point     2 :       0.5000    0.0000    0.0000
  band No.  band energies     occupation
    203       1.2426      1.00000
    204       1.3003      1.00000
    205       3.4973      0.00000
    206       3.5016      0.00000
 k-point     3 :       0.2500    0.0000    0.0000
  band No.  band energies     occupation
    203       1.2853      1.00000
    204       1.3309      1.00000
    205       3.5076      0.00000
    206       3.5175      0.00000
 k-point     4 :       0.0000    0.5000    0.0000
  band No.  band energies     occupation
    203       1.3411      1.00000
    204       1.3860      1.00000
    205       3.5056      0.00000
    206       3.5140      0.00000
 spin component 2
 k-point     1 :       0.0000    0.0000    0.0000
  band No.  band energies     occupation
    195       0.4289      1.00000
    196       0.4799      1.00000
    197       5.0685      0.00000
    198       5.0946      0.00000
 k-point     2 :       0.5000    0.0000    0.0000
  band No.  band energies     occupation
    195       0.4392      1.00000
    196       0.5065      1.00000
    197       4.9683      0.00000
    198       5.0274      0.00000
 k-point     3 :       0.2500    0.0000    0.0000
  band No.  band energies     occupation
    195       0.4401      1.00000
    196       0.5323      1.00000
    197       5.0003      0.00000
    198       5.0517      0.00000
 k-point     4 :       0.0000    0.5000    0.0000
  band No.  band energies     occupation
    195       0.4064      1.00000
    196       0.5193      1.00000
    197       5.0799      0.00000
    198       5.0907      0.00000
```

The valence top lies at (0, 0.5, 0) in spin 1 and the conduction bottom at (0.5, 0, 0) in spin 1, so the gap is 3.4973 − 1.3860 = 2.111 eV. Among these points the least direct gap is 2.120 eV, at (0, 0.5, 0). At the same settings the hybrid thus changes the gap by +0.841 eV. Those settings, with no rVV10, a lower cutoff and fewer points, take the gap from r²SCAN+rVV10+U's 1.301 to 1.270 eV, which no error bar here covers. Against the gap of the spectrum's own bands, HSE06's lies 2.1113 − 1.3009 = 0.8104 eV higher. Moving all their empty levels up by that puts their least direct gap at 1.312 + 0.810 = 2.12 eV.

HSE06's gap in this composition was used in choosing U, so the two gaps aren't independent.

These are the gaps within each spin, from the levels of those two runs.

| Spin | r²SCAN+U (eV) | HSE06 (eV) | Change |
| --- | --- | --- | --- |
| 1 | 1.270 | 2.111 | +0.841 |
| 2 | 3.519 | 4.436 | +0.917 |

Spin–orbit coupling was left out, since without a U no p, d or f shell of arsenic or a heavier element makes up 5% of either band edge.

#### Which transitions are allowed

A transition's oscillator strength along an axis is f = ΔE |r|² / (ħ²/2m), with r the dipole between its two states, read from VASP's file WAVEDER. It is added up over degenerate levels, for one spin. ħ²/2m is 3.810 eV Å². Here and below, physical constants are CODATA's. V1 is the highest filled band and C1 the lowest empty one. Here a transition counts as allowed if f reaches 0.05 along some axis, as forbidden if it stays under 0.001, and as weak in between. These are the lowest at the points of the further run, among those from at most the 11 highest filled bands to at most the 7 lowest empty ones, with r²SCAN+rVV10+U's own energies.

At (0.333, 0, 0):

| ΔE (eV) | Spin | From | To | r² along x, y, z (Å²) | f along x | f along y | f along z | Kind |
| --- | --- | --- | --- | --- | --- | --- | --- | --- |
| 1.312 | 1 | V1 (V d 33%, Mn d 33% and Cl p 31%) | C1 (Fe d 59% and V d 35%) | 0.0084, 0.0013, 0.0121 | 0.0029 | 0.0004 | 0.0042 | weak |
| 1.330 | 1 | V1 (V d 33%, Mn d 33% and Cl p 31%) | C2 (Fe d 65% and V d 29%) | 0.0051, 0.0026, 0.0155 | 0.0018 | 0.0009 | 0.0054 | weak |
| 1.340 | 1 | V2 (V d 43%, Cl p 28% and Mn d 28%) | C1 (Fe d 59% and V d 35%) | 0.0226, 0.0042, 0.0304 | 0.0080 | 0.0015 | 0.0107 | weak |
| 1.358 | 1 | V2 (V d 43%, Cl p 28% and Mn d 28%) | C2 (Fe d 65% and V d 29%) | 0.0033, 0.0045, 0.0192 | 0.0012 | 0.0016 | 0.0069 | weak |
| 1.427 | 1 | V3 (Mn d 45%, Cl p 34% and V d 20%) | C1 (Fe d 59% and V d 35%) | 0.0039, 0.0132, 0.0051 | 0.0015 | 0.0050 | 0.0019 | weak |
| 1.445 | 1 | V3 (Mn d 45%, Cl p 34% and V d 20%) | C2 (Fe d 65% and V d 29%) | 0.0023, 0.0024, 0.0033 | 0.0008 | 0.0009 | 0.0012 | weak |
| 1.453 | 1 | V1 (V d 33%, Mn d 33% and Cl p 31%) | C3 (Fe d 78% and V d 15%) | 0.0117, 0.0090, 0.0012 | 0.0045 | 0.0034 | 0.0005 | weak |
| 1.460 | 1 | V4 (Mn d 46%, Cl p 34% and V d 19%) | C1 (Fe d 59% and V d 35%) | 0.0012, 0.0011, 0.0093 | 0.0004 | 0.0004 | 0.0036 | weak |
| 1.478 | 1 | V4 (Mn d 46%, Cl p 34% and V d 19%) | C2 (Fe d 65% and V d 29%) | 0.0067, 0.0124, 0.0038 | 0.0026 | 0.0048 | 0.0015 | weak |
| 1.479 | 1 | V1 (V d 33%, Mn d 33% and Cl p 31%) | C4 (Fe d 68% and V d 27%) | 0.0044, 0.0059, 0.0040 | 0.0017 | 0.0023 | 0.0015 | weak |
| 1.481 | 1 | V2 (V d 43%, Cl p 28% and Mn d 28%) | C3 (Fe d 78% and V d 15%) | 0.0046, 0.0070, 0.0055 | 0.0018 | 0.0027 | 0.0021 | weak |
| 1.490 | 1 | V1 (V d 33%, Mn d 33% and Cl p 31%) | C5 (Fe d 88%) | 0.0030, 0.0068, 0.0032 | 0.0012 | 0.0027 | 0.0013 | weak |

At (0.25, 0, 0):

| ΔE (eV) | Spin | From | To | r² along x, y, z (Å²) | f along x | f along y | f along z | Kind |
| --- | --- | --- | --- | --- | --- | --- | --- | --- |
| 1.329 | 1 | V1 (V d 34%, Mn d 33% and Cl p 31%) | C1 (Fe d 66% and V d 27%) | 0.0039, 0.0006, 0.0036 | 0.0014 | 0.0002 | 0.0013 | weak |
| 1.349 | 1 | V1 (V d 34%, Mn d 33% and Cl p 31%) | C2 (Fe d 74% and V d 20%) | 0.0031, 0.0076, 0.0182 | 0.0011 | 0.0027 | 0.0064 | weak |
| 1.352 | 1 | V2 (V d 42%, Cl p 28% and Mn d 28%) | C1 (Fe d 66% and V d 27%) | 0.0171, 0.0041, 0.0348 | 0.0061 | 0.0015 | 0.0124 | weak |
| 1.373 | 1 | V2 (V d 42%, Cl p 28% and Mn d 28%) | C2 (Fe d 74% and V d 20%) | 0.0004, 0.0023, 0.0092 | 0.0001 | 0.0008 | 0.0033 | weak |
| 1.436 | 1 | V1 (V d 34%, Mn d 33% and Cl p 31%) | C3 (Fe d 77% and V d 17%) | 0.0110, 0.0033, 0.0008 | 0.0042 | 0.0012 | 0.0003 | weak |
| 1.438 | 1 | V3 (Mn d 45%, Cl p 35% and V d 19%) | C1 (Fe d 66% and V d 27%) | 0.0011, 0.0073, 0.0086 | 0.0004 | 0.0027 | 0.0032 | weak |
| 1.458 | 1 | V3 (Mn d 45%, Cl p 35% and V d 19%) | C2 (Fe d 74% and V d 20%) | 0.0006, 0.0005, 0.0076 | 0.0002 | 0.0002 | 0.0029 | weak |
| 1.459 | 1 | V2 (V d 42%, Cl p 28% and Mn d 28%) | C3 (Fe d 77% and V d 17%) | 0.0132, 0.0047, 0.0011 | 0.0050 | 0.0018 | 0.0004 | weak |
| 1.467 | 1 | V1 (V d 34%, Mn d 33% and Cl p 31%) | C4 (Fe d 74% and V d 19%) | 0.0049, 0.0006, 0.0059 | 0.0019 | 0.0002 | 0.0023 | weak |
| 1.473 | 1 | V4 (Mn d 45%, Cl p 34% and V d 20%) | C1 (Fe d 66% and V d 27%) | 0.0058, 0.0002, 0.0032 | 0.0022 | 0.0001 | 0.0012 | weak |
| 1.488 | 1 | V1 (V d 34%, Mn d 33% and Cl p 31%) | C5 (Fe d 69% and V d 25%) | 0.0068, 0.0046, 0.0009 | 0.0027 | 0.0018 | 0.0003 | weak |
| 1.490 | 1 | V2 (V d 42%, Cl p 28% and Mn d 28%) | C4 (Fe d 74% and V d 19%) | 0.0331, 0.0006, 0.0005 | 0.0129 | 0.0002 | 0.0002 | weak |

At (0, 0.5, 0):

| ΔE (eV) | Spin | From | To | r² along x, y, z (Å²) | f along x | f along y | f along z | Kind |
| --- | --- | --- | --- | --- | --- | --- | --- | --- |
| 1.349 | 1 | V1 (Mn d 40%, Cl p 32% and V d 26%) | C1 (Fe d 90%) | 0.0000, 0.0078, 0.0018 | 0.0000 | 0.0027 | 0.0006 | weak |
| 1.359 | 1 | V1 (Mn d 40%, Cl p 32% and V d 26%) | C2 (Fe d 89%) | 0.0020, 0.0016, 0.0004 | 0.0007 | 0.0006 | 0.0002 | forbidden |
| 1.380 | 1 | V2 (Mn d 38%, Cl p 31% and V d 29%) | C1 (Fe d 90%) | 0.0000, 0.0000, 0.0016 | 0.0000 | 0.0000 | 0.0006 | forbidden |
| 1.390 | 1 | V2 (Mn d 38%, Cl p 31% and V d 29%) | C2 (Fe d 89%) | 0.0030, 0.0008, 0.0048 | 0.0011 | 0.0003 | 0.0018 | weak |
| 1.406 | 1 | V1 (Mn d 40%, Cl p 32% and V d 26%) | C3 (Fe d 73% and V d 23%) | 0.0561, 0.0035, 0.0014 | 0.0207 | 0.0013 | 0.0005 | weak |
| 1.418 | 1 | V1 (Mn d 40%, Cl p 32% and V d 26%) | C4 (Fe d 57% and V d 37%) | 0.0083, 0.0068, 0.0002 | 0.0031 | 0.0025 | 0.0001 | weak |
| 1.437 | 1 | V2 (Mn d 38%, Cl p 31% and V d 29%) | C3 (Fe d 73% and V d 23%) | 0.0001, 0.0000, 0.0000 | 0.0000 | 0.0000 | 0.0000 | forbidden |
| 1.446 | 1 | V3 (Mn d 46%, Cl p 37% and V d 16%) | C1 (Fe d 90%) | 0.0008, 0.0071, 0.0005 | 0.0003 | 0.0027 | 0.0002 | weak |
| 1.449 | 1 | V2 (Mn d 38%, Cl p 31% and V d 29%) | C4 (Fe d 57% and V d 37%) | 0.0018, 0.0004, 0.0013 | 0.0007 | 0.0001 | 0.0005 | forbidden |
| 1.457 | 1 | V3 (Mn d 46%, Cl p 37% and V d 16%) | C2 (Fe d 89%) | 0.0027, 0.0000, 0.0183 | 0.0010 | 0.0000 | 0.0070 | weak |
| 1.490 | 1 | V1 (Mn d 40%, Cl p 32% and V d 26%) | C5 (Fe d 61% and V d 33%) | 0.0008, 0.0008, 0.0012 | 0.0003 | 0.0003 | 0.0005 | forbidden |
| 1.492 | 1 | V4 (Mn d 42%, Cl p 32% and V d 24%) | C1 (Fe d 90%) | 0.0041, 0.0037, 0.0071 | 0.0016 | 0.0014 | 0.0028 | weak |

At Γ:

| ΔE (eV) | Spin | From | To | r² along x, y, z (Å²) | f along x | f along y | f along z | Kind |
| --- | --- | --- | --- | --- | --- | --- | --- | --- |
| 1.386 | 1 | V1 (V d 36%, Mn d 33% and Cl p 28%) | C1 (Fe d 88%) | 0.0020, 0.0016, 0.0018 | 0.0007 | 0.0006 | 0.0006 | forbidden |
| 1.399 | 1 | V1 (V d 36%, Mn d 33% and Cl p 28%) | C2 (Fe d 90%) | 0.0001, 0.0012, 0.0007 | 0.0001 | 0.0004 | 0.0003 | forbidden |
| 1.408 | 1 | V2 (V d 37%, Mn d 33% and Cl p 27%) | C1 (Fe d 88%) | 0.0000, 0.0009, 0.0000 | 0.0000 | 0.0003 | 0.0000 | forbidden |
| 1.422 | 1 | V2 (V d 37%, Mn d 33% and Cl p 27%) | C2 (Fe d 90%) | 0.0045, 0.0002, 0.0010 | 0.0017 | 0.0001 | 0.0004 | weak |
| 1.442 | 1 | V1 (V d 36%, Mn d 33% and Cl p 28%) | C3 (Fe d 65% and V d 30%) | 0.0274, 0.0074, 0.0002 | 0.0104 | 0.0028 | 0.0001 | weak |
| 1.446 | 1 | V3 (Mn d 49%, Cl p 36% and V d 14%) | C1 (Fe d 88%) | 0.0000, 0.0004, 0.0131 | 0.0000 | 0.0002 | 0.0050 | weak |
| 1.454 | 1 | V1 (V d 36%, Mn d 33% and Cl p 28%) | C4 (Fe d 65% and V d 30%) | 0.0107, 0.0000, 0.0002 | 0.0041 | 0.0000 | 0.0001 | weak |
| 1.460 | 1 | V3 (Mn d 49%, Cl p 36% and V d 14%) | C2 (Fe d 90%) | 0.0001, 0.0000, 0.0011 | 0.0000 | 0.0000 | 0.0004 | forbidden |
| 1.465 | 1 | V2 (V d 37%, Mn d 33% and Cl p 27%) | C3 (Fe d 65% and V d 30%) | 0.0035, 0.0000, 0.0009 | 0.0013 | 0.0000 | 0.0003 | weak |
| 1.477 | 1 | V2 (V d 37%, Mn d 33% and Cl p 27%) | C4 (Fe d 65% and V d 30%) | 0.0141, 0.0020, 0.0015 | 0.0054 | 0.0008 | 0.0006 | weak |
| 1.486 | 1 | V4 (Mn d 47%, Cl p 35% and V d 17%) | C1 (Fe d 88%) | 0.0002, 0.0015, 0.0008 | 0.0001 | 0.0006 | 0.0003 | forbidden |
| 1.500 | 1 | V4 (Mn d 47%, Cl p 35% and V d 17%) | C2 (Fe d 90%) | 0.0027, 0.0015, 0.0044 | 0.0011 | 0.0006 | 0.0017 | weak |

The lowest transition, at (0.333, 0, 0), goes from V d 33%, Mn d 33% and Cl p 31% to Fe d 59% and V d 35%. It is weak, with f = 0.004 along z. None of the transitions listed is allowed.

#### The spectrum

These are rows of VASP's imaginary part, every 0.1 eV and then every 0.5, on the 3×2×2 mesh, from just under the gap, before any shift.

```
  frequency dependent IMAGINARY DIELECTRIC FUNCTION (independent particle, no local field effects) density-density
     E(ev)      X         Y         Z
    1.100000    0.000334    0.000099    0.000452
    1.200000    0.012636    0.003830    0.016740
    1.300000    0.095483    0.031836    0.102873
    1.400000    0.320013    0.129672    0.188151
    1.500000    0.858005    0.322083    0.388940
    1.600000    1.477003    0.501355    0.859677
    1.700000    1.670128    0.625554    1.421777
    1.800000    1.735332    0.572264    1.377192
    1.900000    1.461620    0.461243    1.141593
    2.000000    0.900689    0.434473    1.065370
    2.100000    0.577126    0.413693    0.912091
    2.200000    0.384384    0.339021    0.558254
    2.300000    0.392830    0.351219    0.421207
    2.400000    0.603864    0.448989    0.652342
    2.500000    1.140546    0.613902    1.145527
    2.600000    1.693223    0.871409    1.429220
    2.700000    1.714667    1.209585    1.340970
    2.800000    1.672156    1.404461    1.570893
    2.900000    1.817115    1.144328    1.657739
    3.000000    1.871307    1.040906    1.663059
    3.100000    1.437638    1.098722    1.722500
    3.200000    1.493327    1.164752    1.861309
    3.300000    1.958077    1.316180    1.953483
    3.400000    2.102120    1.319716    1.902564
    3.500000    2.036758    1.287404    1.786341
    3.600000    1.885282    1.347167    1.885552
    3.700000    1.663037    1.324018    1.938735
    3.800000    1.733705    1.372965    1.810709
    3.900000    2.099343    1.489999    1.872648
    4.000000    2.471067    1.518219    2.119358
    4.100000    2.609755    1.483484    2.273794
    4.200000    2.358788    1.498918    2.453877
    4.300000    2.154701    1.591955    2.575265
    4.400000    2.099187    1.467455    2.096981
    4.500000    1.946735    1.285174    1.716042
    4.600000    2.037449    1.192013    1.719638
    4.700000    2.084396    1.162802    1.828847
    4.800000    2.006092    1.243513    1.903007
    4.900000    2.106840    1.451197    1.892778
    5.000000    2.300310    1.753833    2.049750
    5.100000    2.284316    1.812940    2.168010
    5.200000    2.308209    1.840384    2.247928
    5.300000    2.293777    2.007368    2.328946
    5.400000    2.419379    2.246997    2.302639
    5.500000    2.660699    2.436915    2.448107
    5.600000    2.789566    2.679183    2.682657
    5.700000    2.731711    2.839841    2.821353
    5.800000    2.565112    2.690847    2.843942
    5.900000    2.531687    2.594736    2.854201
    6.000000    2.517302    2.491614    2.777251
    6.100000    2.419425    2.494683    2.576375
    6.200000    2.491955    2.562690    2.549789
    6.300000    2.582720    2.425459    2.598029
    6.400000    2.562956    2.325563    2.550366
    6.500000    2.505517    2.262476    2.396579
    6.600000    2.339017    2.101999    2.121181
    6.700000    2.124041    1.658023    1.840768
    6.800000    2.023204    1.520957    1.791986
    6.900000    1.889994    1.524885    1.669627
    7.000000    1.706365    1.558359    1.593094
    7.100000    1.703696    1.593279    1.734889
    7.200000    1.896594    1.587357    1.741437
    7.300000    2.103218    1.547564    1.709349
    7.400000    2.214147    1.635937    1.813601
    7.500000    2.406528    1.816968    1.979962
    7.600000    2.435032    1.941967    2.017054
    7.700000    2.423176    1.919574    1.995865
    7.800000    2.354044    2.026556    2.130472
    7.900000    2.296539    2.137119    2.128525
    8.000000    2.135560    2.135556    2.049271
    8.100000    1.799272    2.226976    2.116985
    8.200000    1.564239    2.117207    2.114825
    8.300000    1.634935    1.924664    2.009273
    8.400000    1.824900    1.874052    1.972354
    8.500000    1.946959    2.075806    2.189308
    8.600000    2.191583    2.306264    2.454644
    8.700000    2.346102    2.441409    2.428778
    8.800000    2.335107    2.525515    2.468480
    8.900000    2.534232    2.540622    2.556446
    9.000000    2.781912    2.579058    2.714295
    9.100000    2.902580    2.595687    2.813539
    9.200000    2.894479    2.710887    2.803826
    9.300000    2.810920    2.850665    2.998554
    9.400000    2.822449    2.833285    3.060761
    9.500000    2.941922    3.020531    3.199825
    9.600000    3.091698    3.320091    3.407474
    9.700000    3.393546    3.438969    3.401393
    9.800000    3.760696    3.477859    3.438949
    9.900000    3.790037    3.553524    3.464973
   10.000000    3.626057    3.671316    3.474449
   10.100000    3.589780    3.777411    3.476228
   10.200000    3.657538    3.759125    3.494786
   10.300000    3.606250    3.702585    3.520855
   10.400000    3.642290    3.773323    3.641702
   10.500000    3.810971    3.856466    3.844770
   10.600000    3.902919    4.029381    4.058852
   10.700000    4.007272    4.235366    4.062673
   10.800000    4.136033    4.225287    3.880065
   10.900000    4.106094    4.080511    3.675303
   11.000000    4.005560    3.860992    3.623014
   11.100000    3.967533    3.790309    3.691978
   11.200000    3.890240    3.816280    3.685795
   11.300000    3.957105    3.927927    3.728610
   11.500000    4.187269    4.017121    4.001533
   12.000000    3.978771    4.110260    4.091250
   12.500000    3.769241    4.117911    4.093481
   13.000000    3.652120    4.155234    3.812434
   13.500000    3.489672    3.810890    3.694035
   14.000000    3.367180    3.310726    3.296515
   14.500000    3.077700    2.966612    2.967319
   15.000000    2.481395    2.376674    2.391240
   15.500000    2.047219    1.935073    1.998389
   16.000000    1.674876    1.650189    1.626318
   16.500000    1.550744    1.520198    1.471977
   17.000000    1.186056    1.243614    1.255599
   17.500000    1.036222    1.131997    1.109195
   18.000000    0.950756    0.986226    0.971273
   18.500000    0.912540    0.925384    0.882261
   19.000000    0.784450    0.914919    0.818346
   19.500000    0.774038    0.795166    0.775287
   20.000000    0.674956    0.720380    0.696932
   20.500000    0.628704    0.618160    0.623477
   21.000000    0.557769    0.523062    0.527421
   21.500000    0.489180    0.462184    0.466200
   22.000000    0.438589    0.436270    0.435755
   22.500000    0.376298    0.367329    0.370874
   23.000000    0.318200    0.333582    0.317777
   23.500000    0.273324    0.291086    0.296720
   24.000000    0.255670    0.274674    0.261081
```

Every transition under 30 eV was moved up by the 0.810 eV that brings the gap to HSE06's, with its dipole kept, and ε₁ was found again. That takes the mean static permittivity from 4.35 to 3.94, with principal values from 3.66 to 4.15.

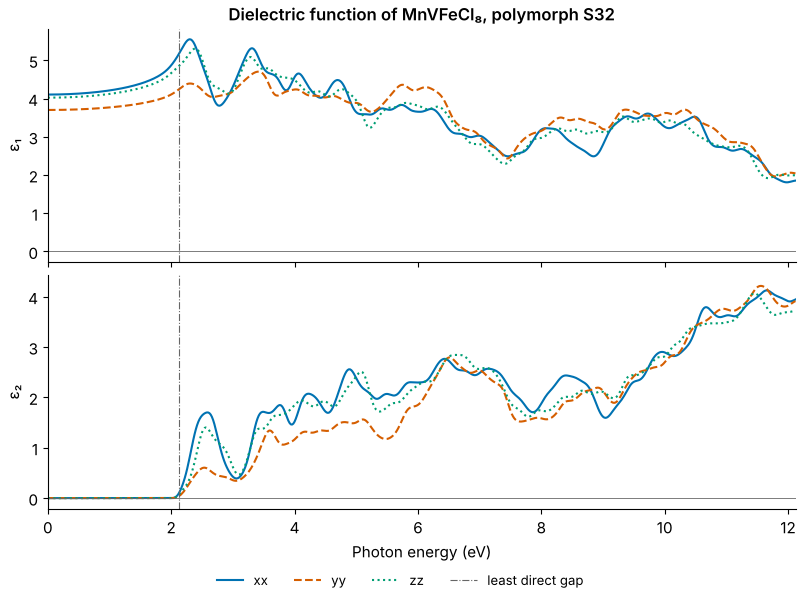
The real (top) and imaginary (bottom) diagonal parts of the dielectric tensor from independent transitions in r²SCAN+rVV10+U, moved up by 0.81 eV to HSE06's gap, smoothed by 0.05 eV.

The table gives the tensor that results, in the axes above, each value as a mean over 0.02 eV. The complex index is n + ik = √ε, the absorption coefficient is α = 4πk/λ, and the reflectance face on is |(√ε − 1)/(√ε + 1)|². In the table n, k and α are those of the mean of the tensor's diagonal, and R is the mean over its three principal polarisations.

| Energy (eV) | ε₁ xx | ε₁ yy | ε₁ zz | ε₁ xy | ε₁ xz | ε₁ yz | ε₂ xx | ε₂ yy | ε₂ zz | ε₂ xy | ε₂ xz | ε₂ yz | n | k | α (1/µm) | R (%) |
| --- | --- | --- | --- | --- | --- | --- | --- | --- | --- | --- | --- | --- | --- | --- | --- | --- |
| 0.0 | 4.10 | 3.70 | 4.02 | -0.13 | -0.01 | 0.05 | 0.00 | 0.00 | 0.00 | 0.00 | 0.00 | 0.00 | 1.986 | 0.000 | 0.00 | 10.9 |
| 0.5 | 4.13 | 3.72 | 4.05 | -0.13 | -0.01 | 0.05 | 0.00 | 0.00 | 0.00 | 0.00 | 0.00 | 0.00 | 1.991 | 0.000 | 0.00 | 11.0 |
| 1.0 | 4.21 | 3.77 | 4.12 | -0.14 | -0.01 | 0.06 | 0.00 | 0.00 | 0.00 | 0.00 | 0.00 | 0.00 | 2.008 | 0.000 | 0.00 | 11.2 |
| 1.2 | 4.27 | 3.80 | 4.17 | -0.15 | -0.01 | 0.06 | 0.00 | 0.00 | 0.00 | 0.00 | 0.00 | 0.00 | 2.019 | 0.000 | 0.00 | 11.4 |
| 1.3 | 4.30 | 3.82 | 4.20 | -0.16 | -0.01 | 0.06 | 0.00 | 0.00 | 0.00 | 0.00 | 0.00 | 0.00 | 2.026 | 0.000 | 0.00 | 11.5 |
| 1.4 | 4.34 | 3.84 | 4.23 | -0.16 | -0.02 | 0.07 | 0.00 | 0.00 | 0.00 | 0.00 | 0.00 | 0.00 | 2.034 | 0.000 | 0.00 | 11.6 |
| 1.5 | 4.39 | 3.87 | 4.27 | -0.17 | -0.02 | 0.07 | 0.00 | 0.00 | 0.00 | 0.00 | 0.00 | 0.00 | 2.044 | 0.000 | 0.00 | 11.7 |
| 1.6 | 4.44 | 3.90 | 4.32 | -0.18 | -0.02 | 0.07 | 0.00 | 0.00 | 0.00 | 0.00 | 0.00 | 0.00 | 2.054 | 0.000 | 0.00 | 11.9 |
| 1.7 | 4.51 | 3.93 | 4.38 | -0.19 | -0.02 | 0.08 | 0.00 | 0.00 | 0.00 | 0.00 | 0.00 | 0.00 | 2.067 | 0.000 | 0.00 | 12.1 |
| 1.8 | 4.59 | 3.98 | 4.44 | -0.20 | -0.03 | 0.09 | 0.00 | 0.00 | 0.00 | 0.00 | 0.00 | 0.00 | 2.082 | 0.000 | 0.00 | 12.3 |
| 1.9 | 4.70 | 4.03 | 4.53 | -0.21 | -0.04 | 0.10 | 0.00 | 0.00 | 0.00 | 0.00 | 0.00 | 0.00 | 2.102 | 0.000 | 0.00 | 12.6 |
| 2.0 | 4.86 | 4.10 | 4.66 | -0.24 | -0.05 | 0.11 | 0.00 | 0.00 | 0.00 | 0.00 | 0.00 | 0.00 | 2.131 | 0.000 | 0.00 | 13.0 |
| 2.1 | 5.09 | 4.21 | 4.82 | -0.27 | -0.06 | 0.14 | 0.00 | 0.00 | 0.00 | 0.00 | 0.00 | 0.00 | 2.169 | 0.000 | 0.00 | 13.6 |
| 2.2 | 5.38 | 4.34 | 4.96 | -0.36 | -0.05 | 0.16 | 0.29 | 0.11 | 0.18 | -0.02 | -0.05 | 0.03 | 2.212 | 0.044 | 0.98 | 14.2 |
| 2.3 | 5.61 | 4.41 | 5.19 | -0.44 | -0.09 | 0.20 | 0.79 | 0.30 | 0.36 | -0.17 | -0.10 | 0.07 | 2.254 | 0.108 | 2.51 | 14.9 |
| 2.4 | 5.37 | 4.36 | 5.36 | -0.33 | 0.02 | 0.22 | 1.42 | 0.48 | 0.80 | -0.36 | -0.22 | 0.17 | 2.252 | 0.200 | 4.86 | 15.2 |
| 2.5 | 4.88 | 4.23 | 5.08 | -0.13 | 0.21 | 0.13 | 1.66 | 0.62 | 1.38 | -0.36 | -0.10 | 0.30 | 2.192 | 0.278 | 7.05 | 14.7 |
| 2.6 | 4.46 | 4.06 | 4.49 | -0.04 | 0.09 | -0.04 | 1.73 | 0.59 | 1.40 | -0.26 | 0.07 | 0.28 | 2.103 | 0.295 | 7.78 | 13.6 |
| 2.7 | 3.89 | 4.03 | 4.31 | -0.02 | 0.01 | -0.08 | 1.52 | 0.47 | 1.16 | -0.17 | -0.04 | 0.18 | 2.036 | 0.258 | 7.06 | 12.4 |
| 2.8 | 3.78 | 4.08 | 4.25 | -0.06 | 0.10 | -0.06 | 0.94 | 0.43 | 1.07 | -0.12 | -0.04 | 0.16 | 2.019 | 0.202 | 5.74 | 11.9 |
| 2.9 | 4.00 | 4.11 | 4.12 | -0.06 | 0.07 | -0.12 | 0.60 | 0.42 | 0.94 | -0.10 | 0.01 | 0.16 | 2.025 | 0.161 | 4.73 | 11.8 |
| 3.0 | 4.29 | 4.17 | 4.15 | -0.07 | 0.07 | -0.15 | 0.40 | 0.35 | 0.60 | -0.01 | -0.03 | 0.06 | 2.054 | 0.109 | 3.32 | 12.0 |
| 3.1 | 4.70 | 4.34 | 4.56 | -0.20 | 0.15 | -0.08 | 0.38 | 0.35 | 0.42 | 0.07 | -0.04 | 0.03 | 2.131 | 0.090 | 2.82 | 13.1 |
| 3.2 | 5.09 | 4.49 | 4.97 | -0.40 | 0.23 | -0.07 | 0.58 | 0.44 | 0.62 | 0.02 | 0.06 | 0.08 | 2.205 | 0.124 | 4.01 | 14.2 |
| 3.3 | 5.39 | 4.63 | 5.15 | -0.51 | 0.21 | -0.11 | 1.07 | 0.59 | 1.09 | -0.20 | 0.22 | 0.11 | 2.257 | 0.202 | 6.77 | 15.2 |
| 3.4 | 5.15 | 4.72 | 4.86 | -0.44 | 0.06 | -0.26 | 1.65 | 0.84 | 1.42 | -0.39 | 0.31 | 0.12 | 2.234 | 0.292 | 10.07 | 15.3 |
| 3.5 | 4.75 | 4.67 | 4.75 | -0.39 | -0.04 | -0.38 | 1.73 | 1.17 | 1.34 | -0.56 | 0.26 | -0.14 | 2.197 | 0.322 | 11.43 | 14.9 |
| 3.6 | 4.65 | 4.30 | 4.81 | -0.12 | -0.07 | -0.16 | 1.67 | 1.41 | 1.54 | -0.78 | 0.30 | -0.38 | 2.171 | 0.355 | 12.94 | 14.9 |
| 3.7 | 4.61 | 4.03 | 4.61 | 0.27 | -0.28 | 0.08 | 1.79 | 1.18 | 1.66 | -0.63 | 0.31 | -0.33 | 2.133 | 0.361 | 13.56 | 14.5 |
| 3.8 | 4.29 | 4.14 | 4.56 | 0.31 | -0.38 | 0.17 | 1.89 | 1.04 | 1.65 | -0.32 | 0.09 | -0.23 | 2.112 | 0.362 | 13.93 | 14.1 |
| 3.9 | 4.18 | 4.20 | 4.54 | 0.26 | -0.32 | 0.25 | 1.48 | 1.09 | 1.71 | -0.19 | -0.02 | -0.14 | 2.103 | 0.340 | 13.43 | 13.7 |
| 4.0 | 4.61 | 4.25 | 4.50 | 0.18 | -0.30 | 0.28 | 1.46 | 1.15 | 1.86 | -0.07 | -0.14 | 0.01 | 2.138 | 0.348 | 14.11 | 14.2 |
| 4.1 | 4.68 | 4.21 | 4.33 | 0.07 | -0.16 | 0.19 | 1.91 | 1.30 | 1.95 | -0.01 | -0.22 | 0.11 | 2.137 | 0.402 | 16.72 | 14.5 |
| 4.2 | 4.36 | 4.08 | 4.16 | -0.11 | -0.06 | 0.10 | 2.10 | 1.33 | 1.91 | -0.04 | -0.15 | 0.15 | 2.093 | 0.424 | 18.07 | 14.1 |
| 4.3 | 4.14 | 4.08 | 4.16 | -0.14 | -0.08 | 0.02 | 2.05 | 1.29 | 1.79 | -0.24 | -0.11 | 0.12 | 2.073 | 0.412 | 17.97 | 13.8 |
| 4.4 | 4.00 | 4.06 | 4.21 | 0.02 | -0.06 | 0.02 | 1.92 | 1.35 | 1.89 | -0.30 | -0.16 | 0.10 | 2.065 | 0.416 | 18.55 | 13.7 |
| 4.5 | 4.07 | 4.01 | 4.08 | 0.09 | 0.01 | -0.04 | 1.69 | 1.33 | 1.94 | -0.16 | -0.13 | 0.10 | 2.053 | 0.403 | 18.38 | 13.5 |
| 4.6 | 4.38 | 4.08 | 4.04 | -0.03 | 0.02 | -0.07 | 1.71 | 1.35 | 1.81 | -0.11 | -0.06 | 0.00 | 2.078 | 0.391 | 18.24 | 13.7 |
| 4.7 | 4.52 | 4.05 | 4.23 | -0.10 | -0.03 | 0.03 | 2.06 | 1.48 | 1.84 | -0.22 | -0.02 | -0.02 | 2.108 | 0.425 | 20.23 | 14.3 |
| 4.8 | 4.37 | 3.95 | 4.25 | 0.00 | -0.09 | 0.03 | 2.44 | 1.52 | 2.09 | -0.30 | -0.05 | 0.04 | 2.103 | 0.480 | 23.34 | 14.7 |
| 4.9 | 3.92 | 3.88 | 4.11 | 0.08 | -0.08 | -0.01 | 2.61 | 1.49 | 2.26 | -0.21 | -0.15 | 0.06 | 2.058 | 0.515 | 25.60 | 14.5 |
| 5.0 | 3.61 | 3.90 | 3.98 | -0.03 | 0.04 | -0.09 | 2.38 | 1.49 | 2.41 | -0.11 | -0.16 | 0.05 | 2.024 | 0.517 | 26.19 | 14.1 |
| 5.1 | 3.59 | 3.82 | 3.59 | -0.17 | 0.06 | -0.14 | 2.17 | 1.59 | 2.58 | -0.23 | -0.05 | -0.06 | 1.987 | 0.532 | 27.48 | 13.7 |
| 5.2 | 3.58 | 3.65 | 3.16 | -0.11 | -0.01 | -0.04 | 2.12 | 1.49 | 2.18 | -0.44 | -0.02 | -0.16 | 1.927 | 0.501 | 26.40 | 12.7 |
| 5.3 | 3.61 | 3.66 | 3.35 | 0.05 | -0.07 | 0.02 | 1.95 | 1.30 | 1.75 | -0.49 | -0.06 | -0.15 | 1.930 | 0.432 | 23.20 | 12.2 |
| 5.4 | 3.77 | 3.80 | 3.62 | 0.16 | -0.04 | 0.08 | 2.01 | 1.19 | 1.71 | -0.48 | -0.12 | -0.21 | 1.975 | 0.414 | 22.67 | 12.7 |
| 5.5 | 3.70 | 3.98 | 3.77 | 0.28 | -0.04 | 0.23 | 2.09 | 1.16 | 1.81 | -0.42 | -0.12 | -0.16 | 1.998 | 0.422 | 23.53 | 13.1 |
| 5.6 | 3.71 | 4.17 | 3.75 | 0.29 | -0.04 | 0.24 | 2.02 | 1.23 | 1.90 | -0.32 | -0.17 | -0.02 | 2.015 | 0.426 | 24.20 | 13.3 |
| 5.7 | 3.84 | 4.36 | 3.82 | 0.29 | 0.01 | 0.19 | 2.09 | 1.42 | 1.89 | -0.32 | -0.23 | -0.01 | 2.049 | 0.438 | 25.33 | 13.8 |
| 5.8 | 3.81 | 4.35 | 3.90 | 0.35 | 0.13 | 0.23 | 2.29 | 1.72 | 2.04 | -0.29 | -0.26 | 0.01 | 2.064 | 0.488 | 28.71 | 14.4 |
| 5.9 | 3.67 | 4.20 | 3.85 | 0.37 | 0.22 | 0.25 | 2.30 | 1.82 | 2.16 | -0.29 | -0.17 | 0.08 | 2.042 | 0.513 | 30.65 | 14.3 |
| 6.0 | 3.65 | 4.23 | 3.82 | 0.51 | 0.20 | 0.22 | 2.30 | 1.83 | 2.24 | -0.26 | -0.09 | 0.16 | 2.043 | 0.520 | 31.62 | 14.4 |
| 6.1 | 3.66 | 4.31 | 3.74 | 0.57 | 0.19 | 0.13 | 2.30 | 1.99 | 2.33 | -0.07 | -0.10 | 0.20 | 2.047 | 0.538 | 33.28 | 14.6 |
| 6.2 | 3.75 | 4.28 | 3.72 | 0.48 | 0.28 | 0.08 | 2.40 | 2.22 | 2.30 | 0.06 | -0.10 | 0.16 | 2.056 | 0.561 | 35.23 | 14.9 |
| 6.3 | 3.68 | 4.19 | 3.80 | 0.42 | 0.38 | 0.09 | 2.63 | 2.41 | 2.42 | 0.09 | 0.05 | 0.16 | 2.062 | 0.603 | 38.49 | 15.4 |
| 6.4 | 3.45 | 4.04 | 3.75 | 0.42 | 0.28 | 0.06 | 2.78 | 2.65 | 2.66 | 0.14 | 0.27 | 0.15 | 2.045 | 0.660 | 42.80 | 15.7 |
| 6.5 | 3.19 | 3.70 | 3.53 | 0.35 | 0.05 | 0.10 | 2.74 | 2.83 | 2.82 | 0.24 | 0.29 | 0.13 | 1.991 | 0.703 | 46.32 | 15.6 |
| 6.6 | 3.07 | 3.38 | 3.29 | 0.27 | -0.05 | 0.10 | 2.58 | 2.72 | 2.85 | 0.26 | 0.15 | 0.20 | 1.934 | 0.702 | 46.96 | 15.0 |
| 6.7 | 3.09 | 3.25 | 3.13 | 0.21 | -0.01 | 0.04 | 2.53 | 2.60 | 2.85 | 0.33 | 0.06 | 0.24 | 1.909 | 0.697 | 47.33 | 14.6 |
| 6.8 | 3.00 | 3.17 | 2.89 | 0.05 | 0.04 | -0.03 | 2.53 | 2.50 | 2.78 | 0.33 | 0.06 | 0.22 | 1.872 | 0.695 | 47.93 | 14.3 |
| 6.9 | 2.99 | 3.17 | 2.79 | -0.05 | 0.06 | -0.04 | 2.42 | 2.48 | 2.60 | 0.25 | 0.07 | 0.18 | 1.854 | 0.675 | 47.19 | 13.8 |
| 7.0 | 3.05 | 3.02 | 2.83 | -0.09 | 0.07 | -0.03 | 2.48 | 2.57 | 2.56 | 0.15 | 0.15 | 0.19 | 1.853 | 0.684 | 48.50 | 13.9 |
| 7.1 | 2.94 | 2.82 | 2.72 | -0.10 | -0.01 | -0.08 | 2.58 | 2.44 | 2.60 | 0.11 | 0.20 | 0.22 | 1.820 | 0.697 | 50.19 | 13.8 |
| 7.2 | 2.79 | 2.75 | 2.55 | -0.17 | -0.10 | -0.16 | 2.56 | 2.33 | 2.55 | -0.01 | 0.17 | 0.22 | 1.783 | 0.696 | 50.82 | 13.4 |
| 7.3 | 2.65 | 2.67 | 2.38 | -0.05 | -0.16 | -0.28 | 2.51 | 2.26 | 2.41 | -0.17 | 0.11 | 0.10 | 1.744 | 0.687 | 50.80 | 12.9 |
| 7.4 | 2.50 | 2.45 | 2.26 | 0.10 | -0.17 | -0.18 | 2.36 | 2.14 | 2.16 | -0.15 | 0.02 | -0.08 | 1.684 | 0.660 | 49.48 | 11.9 |
| 7.5 | 2.49 | 2.44 | 2.37 | 0.15 | -0.13 | -0.04 | 2.14 | 1.70 | 1.86 | -0.06 | -0.04 | -0.04 | 1.661 | 0.572 | 43.48 | 10.3 |
| 7.6 | 2.56 | 2.73 | 2.54 | 0.16 | -0.11 | -0.06 | 2.03 | 1.52 | 1.79 | -0.02 | -0.06 | 0.03 | 1.699 | 0.524 | 40.37 | 10.1 |
| 7.7 | 2.58 | 2.92 | 2.59 | 0.13 | -0.08 | -0.09 | 1.91 | 1.52 | 1.69 | 0.03 | -0.10 | 0.00 | 1.716 | 0.497 | 38.82 | 10.0 |
| 7.8 | 2.72 | 3.04 | 2.81 | 0.11 | -0.03 | -0.07 | 1.72 | 1.56 | 1.58 | 0.00 | -0.11 | -0.06 | 1.753 | 0.463 | 36.58 | 10.0 |
| 7.9 | 3.00 | 3.11 | 2.97 | 0.15 | 0.01 | -0.02 | 1.70 | 1.60 | 1.72 | 0.00 | -0.12 | -0.07 | 1.801 | 0.464 | 37.15 | 10.6 |
| 8.0 | 3.22 | 3.14 | 2.95 | 0.16 | 0.08 | 0.03 | 1.87 | 1.59 | 1.75 | 0.05 | -0.09 | -0.08 | 1.825 | 0.476 | 38.58 | 11.1 |
| 8.1 | 3.22 | 3.27 | 3.06 | 0.15 | 0.09 | 0.11 | 2.08 | 1.55 | 1.71 | 0.07 | -0.02 | -0.03 | 1.848 | 0.482 | 39.59 | 11.4 |
| 8.2 | 3.22 | 3.41 | 3.19 | 0.14 | 0.07 | 0.09 | 2.20 | 1.62 | 1.80 | 0.10 | 0.02 | 0.06 | 1.877 | 0.499 | 41.51 | 12.0 |
| 8.3 | 3.15 | 3.53 | 3.23 | 0.10 | 0.00 | 0.03 | 2.39 | 1.78 | 1.96 | 0.11 | 0.06 | 0.07 | 1.896 | 0.538 | 45.26 | 12.6 |
| 8.4 | 2.95 | 3.45 | 3.13 | 0.10 | -0.04 | 0.02 | 2.45 | 1.94 | 2.03 | 0.10 | 0.00 | 0.04 | 1.871 | 0.572 | 48.69 | 12.7 |
| 8.5 | 2.84 | 3.43 | 3.17 | 0.12 | -0.01 | 0.05 | 2.42 | 1.92 | 1.99 | 0.13 | -0.05 | 0.03 | 1.862 | 0.567 | 48.82 | 12.6 |
| 8.6 | 2.71 | 3.49 | 3.20 | 0.08 | 0.01 | 0.06 | 2.37 | 2.02 | 2.12 | 0.19 | -0.05 | 0.07 | 1.863 | 0.581 | 50.67 | 12.8 |
| 8.7 | 2.64 | 3.43 | 3.08 | -0.01 | 0.04 | 0.05 | 2.30 | 2.13 | 2.14 | 0.20 | -0.08 | 0.07 | 1.844 | 0.593 | 52.32 | 12.7 |
| 8.8 | 2.49 | 3.37 | 3.10 | -0.04 | 0.10 | 0.08 | 2.17 | 2.13 | 2.05 | 0.14 | -0.05 | 0.08 | 1.823 | 0.581 | 51.81 | 12.3 |
| 8.9 | 2.49 | 3.33 | 3.16 | -0.05 | 0.12 | 0.10 | 1.84 | 2.21 | 2.10 | 0.12 | 0.02 | 0.15 | 1.820 | 0.563 | 50.82 | 12.0 |
| 9.0 | 2.78 | 3.17 | 3.11 | -0.07 | 0.09 | 0.03 | 1.58 | 2.14 | 2.13 | 0.09 | 0.07 | 0.22 | 1.819 | 0.536 | 48.87 | 11.6 |
| 9.1 | 3.15 | 3.22 | 3.13 | -0.07 | 0.05 | -0.06 | 1.62 | 1.94 | 2.02 | 0.08 | 0.10 | 0.23 | 1.849 | 0.503 | 46.37 | 11.7 |
| 9.2 | 3.34 | 3.47 | 3.34 | -0.09 | 0.00 | -0.13 | 1.81 | 1.86 | 1.96 | 0.05 | 0.09 | 0.19 | 1.904 | 0.493 | 45.94 | 12.3 |
| 9.3 | 3.46 | 3.71 | 3.56 | -0.08 | 0.00 | -0.18 | 1.94 | 2.05 | 2.16 | 0.00 | 0.07 | 0.10 | 1.962 | 0.523 | 49.26 | 13.3 |
| 9.4 | 3.56 | 3.71 | 3.48 | -0.04 | -0.05 | -0.13 | 2.16 | 2.29 | 2.45 | -0.03 | 0.10 | 0.03 | 1.980 | 0.581 | 55.31 | 14.1 |
| 9.5 | 3.47 | 3.67 | 3.37 | 0.00 | -0.14 | -0.09 | 2.33 | 2.43 | 2.43 | -0.02 | 0.01 | -0.01 | 1.968 | 0.609 | 58.60 | 14.3 |
| 9.6 | 3.49 | 3.58 | 3.42 | 0.03 | -0.07 | -0.02 | 2.33 | 2.52 | 2.46 | 0.04 | -0.11 | 0.01 | 1.970 | 0.619 | 60.21 | 14.4 |
| 9.7 | 3.63 | 3.54 | 3.47 | -0.08 | 0.06 | 0.02 | 2.50 | 2.54 | 2.55 | 0.08 | -0.09 | 0.01 | 1.987 | 0.635 | 62.48 | 14.8 |
| 9.8 | 3.57 | 3.55 | 3.49 | -0.09 | 0.09 | 0.08 | 2.76 | 2.59 | 2.71 | -0.04 | 0.00 | 0.11 | 1.997 | 0.673 | 66.84 | 15.3 |
| 9.9 | 3.40 | 3.54 | 3.37 | -0.02 | 0.02 | -0.02 | 2.90 | 2.60 | 2.82 | -0.05 | 0.06 | 0.20 | 1.981 | 0.700 | 70.22 | 15.5 |
| 10.0 | 3.24 | 3.64 | 3.38 | -0.01 | -0.04 | -0.09 | 2.91 | 2.69 | 2.78 | -0.03 | -0.01 | 0.15 | 1.980 | 0.705 | 71.46 | 15.6 |
| 10.1 | 3.21 | 3.59 | 3.45 | 0.01 | 0.02 | -0.08 | 2.82 | 2.84 | 2.97 | -0.02 | -0.05 | 0.16 | 1.986 | 0.725 | 74.25 | 15.9 |
| 10.2 | 3.31 | 3.59 | 3.33 | 0.00 | 0.05 | -0.14 | 2.82 | 2.83 | 3.07 | 0.03 | -0.04 | 0.21 | 1.987 | 0.732 | 75.65 | 16.0 |
| 10.3 | 3.39 | 3.73 | 3.37 | -0.09 | 0.11 | -0.25 | 2.93 | 3.00 | 3.18 | 0.04 | -0.05 | 0.18 | 2.016 | 0.753 | 78.65 | 16.6 |
| 10.4 | 3.47 | 3.67 | 3.21 | -0.13 | 0.16 | -0.33 | 3.06 | 3.28 | 3.38 | -0.08 | 0.06 | 0.04 | 2.023 | 0.801 | 84.42 | 17.3 |
| 10.5 | 3.56 | 3.48 | 3.06 | -0.06 | 0.08 | -0.25 | 3.34 | 3.43 | 3.40 | -0.18 | 0.16 | -0.10 | 2.018 | 0.840 | 89.40 | 17.8 |
| 10.6 | 3.34 | 3.37 | 2.98 | 0.09 | -0.03 | -0.14 | 3.76 | 3.48 | 3.44 | -0.19 | 0.15 | -0.10 | 2.005 | 0.888 | 95.39 | 18.3 |
| 10.7 | 2.92 | 3.30 | 2.88 | 0.16 | -0.07 | -0.10 | 3.81 | 3.54 | 3.47 | -0.05 | 0.08 | -0.07 | 1.967 | 0.916 | 99.35 | 18.4 |
| 10.8 | 2.74 | 3.22 | 2.79 | 0.05 | -0.07 | -0.11 | 3.65 | 3.66 | 3.47 | 0.01 | 0.02 | -0.06 | 1.943 | 0.925 | 101.26 | 18.4 |
| 10.9 | 2.74 | 3.07 | 2.75 | 0.04 | -0.01 | -0.09 | 3.58 | 3.76 | 3.47 | -0.07 | -0.01 | -0.08 | 1.929 | 0.933 | 103.07 | 18.3 |
| 11.0 | 2.70 | 2.90 | 2.73 | 0.08 | 0.00 | -0.05 | 3.64 | 3.76 | 3.49 | -0.06 | 0.03 | -0.08 | 1.917 | 0.947 | 105.60 | 18.5 |
| 11.1 | 2.61 | 2.85 | 2.72 | 0.10 | -0.01 | -0.03 | 3.61 | 3.70 | 3.51 | -0.07 | 0.02 | -0.04 | 1.904 | 0.947 | 106.58 | 18.4 |
| 11.2 | 2.69 | 2.86 | 2.78 | 0.17 | 0.02 | -0.04 | 3.62 | 3.76 | 3.61 | -0.03 | 0.03 | -0.04 | 1.920 | 0.955 | 108.39 | 18.6 |
| 11.3 | 2.67 | 2.82 | 2.72 | 0.17 | 0.00 | 0.01 | 3.80 | 3.86 | 3.83 | 0.05 | 0.08 | -0.03 | 1.929 | 0.993 | 113.72 | 19.3 |
| 11.4 | 2.53 | 2.78 | 2.52 | 0.12 | -0.04 | 0.00 | 3.91 | 4.01 | 4.06 | 0.10 | 0.09 | 0.09 | 1.921 | 1.039 | 120.08 | 20.1 |
| 11.5 | 2.44 | 2.55 | 2.16 | 0.07 | -0.12 | -0.18 | 3.98 | 4.21 | 4.07 | 0.12 | 0.06 | 0.10 | 1.886 | 1.084 | 126.34 | 20.7 |
| 11.6 | 2.30 | 2.26 | 1.94 | 0.00 | -0.12 | -0.21 | 4.11 | 4.22 | 3.89 | 0.09 | -0.04 | -0.09 | 1.842 | 1.106 | 130.06 | 20.8 |
| 11.7 | 2.02 | 2.01 | 1.90 | 0.01 | -0.04 | -0.10 | 4.12 | 4.09 | 3.69 | 0.01 | -0.08 | -0.16 | 1.791 | 1.108 | 131.43 | 20.5 |
| 11.8 | 1.92 | 1.95 | 2.00 | 0.06 | 0.02 | 0.00 | 4.01 | 3.89 | 3.62 | 0.04 | -0.05 | -0.16 | 1.770 | 1.085 | 129.78 | 20.0 |
| 11.9 | 1.83 | 2.00 | 2.01 | 0.03 | 0.04 | 0.05 | 3.98 | 3.80 | 3.69 | 0.07 | 0.01 | -0.05 | 1.766 | 1.082 | 130.53 | 19.9 |
| 12.0 | 1.79 | 2.06 | 1.98 | 0.03 | -0.02 | -0.01 | 3.90 | 3.81 | 3.69 | 0.05 | 0.05 | -0.04 | 1.762 | 1.077 | 131.01 | 19.8 |
| 12.1 | 1.86 | 2.05 | 1.99 | 0.03 | -0.06 | 0.04 | 3.94 | 3.92 | 3.72 | 0.04 | 0.01 | -0.06 | 1.775 | 1.087 | 133.33 | 20.1 |
| 12.5 | 1.19 | 1.58 | 1.57 | -0.13 | -0.06 | -0.03 | 4.15 | 4.14 | 4.19 | 0.13 | -0.10 | 0.08 | 1.710 | 1.216 | 154.01 | 22.5 |
| 13.0 | 0.76 | 1.25 | 1.08 | -0.02 | 0.05 | -0.10 | 3.81 | 4.30 | 3.94 | -0.02 | -0.02 | -0.11 | 1.609 | 1.249 | 164.51 | 23.1 |
| 13.5 | 0.63 | 0.75 | 0.59 | -0.03 | 0.05 | -0.08 | 3.64 | 4.21 | 3.95 | 0.04 | 0.01 | -0.18 | 1.524 | 1.291 | 176.59 | 24.1 |
| 14.0 | 0.25 | 0.07 | 0.24 | 0.03 | -0.03 | 0.05 | 3.64 | 4.06 | 3.78 | 0.00 | 0.00 | -0.13 | 1.417 | 1.350 | 191.55 | 26.0 |
| 14.5 | -0.02 | -0.47 | -0.22 | -0.06 | 0.02 | 0.08 | 3.40 | 3.62 | 3.54 | -0.04 | -0.02 | -0.07 | 1.282 | 1.371 | 201.54 | 27.7 |
| 15.0 | -0.47 | -0.67 | -0.61 | -0.04 | 0.00 | 0.11 | 3.25 | 3.18 | 3.18 | 0.00 | 0.01 | 0.03 | 1.155 | 1.386 | 210.76 | 29.7 |
| 15.5 | -0.91 | -1.02 | -0.86 | 0.01 | 0.03 | 0.01 | 2.76 | 2.86 | 2.80 | -0.05 | -0.02 | -0.06 | 1.006 | 1.394 | 219.01 | 32.6 |
| 16.0 | -0.96 | -1.05 | -0.98 | 0.05 | -0.05 | 0.07 | 2.33 | 2.11 | 2.16 | 0.03 | 0.02 | 0.07 | 0.842 | 1.306 | 211.76 | 34.0 |
| 16.5 | -0.94 | -0.91 | -0.96 | -0.01 | -0.03 | -0.03 | 1.94 | 1.78 | 1.80 | 0.03 | -0.03 | 0.05 | 0.751 | 1.224 | 204.77 | 34.2 |
| 17.0 | -0.80 | -0.72 | -0.75 | -0.01 | 0.01 | -0.02 | 1.60 | 1.55 | 1.65 | 0.03 | -0.02 | 0.02 | 0.711 | 1.123 | 193.56 | 32.1 |
| 17.5 | -0.80 | -0.71 | -0.72 | 0.03 | 0.01 | -0.01 | 1.35 | 1.38 | 1.36 | -0.04 | 0.00 | -0.03 | 0.637 | 1.071 | 189.91 | 33.4 |
| 18.0 | -0.65 | -0.56 | -0.62 | 0.03 | -0.01 | -0.02 | 1.13 | 1.18 | 1.18 | 0.03 | -0.01 | 0.01 | 0.594 | 0.982 | 179.15 | 32.3 |
| 18.5 | -0.49 | -0.49 | -0.53 | 0.00 | 0.00 | -0.03 | 1.01 | 1.09 | 1.04 | 0.00 | 0.00 | -0.03 | 0.574 | 0.912 | 170.97 | 30.6 |
| 19.0 | -0.39 | -0.38 | -0.42 | -0.02 | 0.03 | 0.00 | 0.93 | 0.97 | 0.92 | 0.01 | -0.02 | -0.02 | 0.558 | 0.841 | 161.93 | 28.8 |
| 19.5 | -0.36 | -0.30 | -0.34 | -0.02 | 0.02 | -0.01 | 0.86 | 0.91 | 0.86 | -0.01 | 0.02 | -0.02 | 0.549 | 0.796 | 157.38 | 27.7 |
| 20.0 | -0.26 | -0.33 | -0.28 | 0.00 | -0.01 | 0.02 | 0.77 | 0.86 | 0.82 | -0.01 | 0.00 | -0.02 | 0.538 | 0.761 | 154.19 | 26.9 |
| 20.5 | -0.25 | -0.28 | -0.26 | 0.02 | -0.01 | 0.02 | 0.74 | 0.78 | 0.71 | 0.01 | 0.01 | -0.02 | 0.513 | 0.725 | 150.63 | 27.1 |
| 21.0 | -0.19 | -0.27 | -0.21 | 0.00 | 0.01 | 0.02 | 0.67 | 0.68 | 0.68 | 0.01 | 0.01 | 0.00 | 0.494 | 0.684 | 145.62 | 26.8 |
| 21.5 | -0.16 | -0.21 | -0.20 | 0.00 | -0.01 | 0.01 | 0.58 | 0.59 | 0.61 | 0.01 | 0.00 | 0.02 | 0.465 | 0.636 | 138.60 | 27.1 |
| 22.0 | -0.14 | -0.14 | -0.14 | -0.01 | 0.00 | 0.00 | 0.52 | 0.50 | 0.49 | 0.01 | 0.01 | 0.01 | 0.436 | 0.575 | 128.29 | 27.2 |
| 22.5 | -0.08 | -0.08 | -0.08 | 0.00 | 0.00 | 0.00 | 0.48 | 0.45 | 0.44 | 0.01 | 0.00 | 0.01 | 0.438 | 0.522 | 118.94 | 25.1 |
| 23.0 | -0.06 | -0.04 | -0.04 | 0.00 | 0.00 | -0.01 | 0.42 | 0.40 | 0.42 | 0.00 | -0.01 | 0.00 | 0.429 | 0.478 | 111.50 | 24.4 |
| 23.5 | -0.03 | 0.02 | 0.00 | 0.00 | 0.00 | -0.01 | 0.34 | 0.36 | 0.34 | 0.00 | 0.00 | 0.00 | 0.415 | 0.418 | 99.56 | 23.8 |
| 24.0 | 0.04 | 0.05 | 0.06 | 0.00 | 0.00 | -0.01 | 0.30 | 0.32 | 0.31 | -0.01 | 0.00 | 0.00 | 0.428 | 0.363 | 88.40 | 21.2 |
| 24.5 | 0.10 | 0.11 | 0.10 | 0.00 | 0.00 | -0.01 | 0.27 | 0.29 | 0.28 | 0.00 | 0.00 | 0.00 | 0.446 | 0.311 | 77.16 | 18.5 |
| 25.0 | 0.13 | 0.15 | 0.14 | 0.00 | 0.00 | -0.01 | 0.24 | 0.27 | 0.26 | 0.00 | 0.00 | -0.01 | 0.464 | 0.275 | 69.56 | 16.4 |

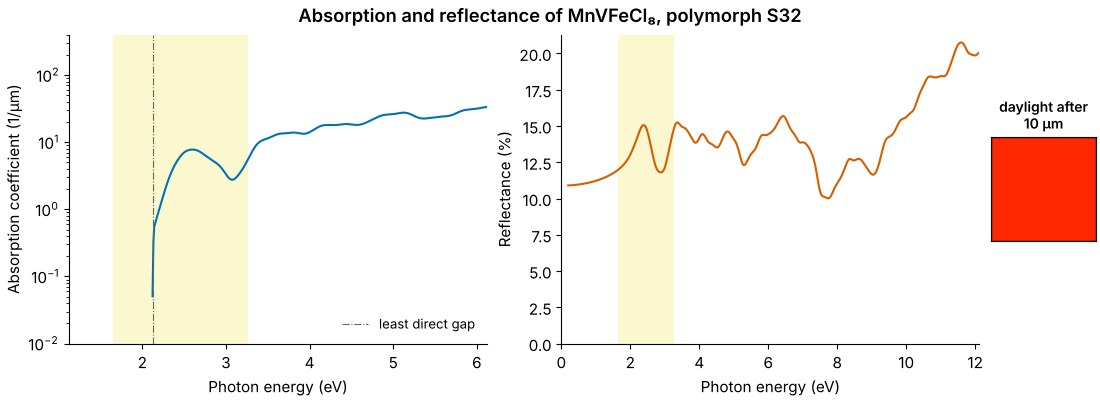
The absorption coefficient of the mean permittivity (left), and the reflectance face on as a mean over polarisations, smoothed by 0.05 eV (middle), moved up by 0.81 eV to HSE06's gap. Yellow marks the visible range. The square is the colour of daylight after 10 µm of the crystal, with no loss to reflection.

Daylight that has passed 10 µm of the crystal has the CIELAB coordinates L* 58, a* 80, b* 100, which is orange. With no shift it has L* 0, a* 0, b* 0, which is black. Daylight and the eye are the CIE's standards, D65 and the observer of 1931.

These are the most prominent peaks of the mean ε₂ between bands below 12 eV, after smoothing by 0.1 eV. The shares are those of the transitions within 0.25 eV of each, by the shells on which they start and end.

| Energy (eV) | ε₂ | Largest shares |
| --- | --- | --- |
| 2.58 | 1.15 | Mn d → Fe d 24%, V d → Fe d 21% and Cl p → Fe d 20% |
| 4.98 | 2.09 | Cl p → V d 31%, Cl p → Fe d 24% and Mn d → Fe d 16% |
| 6.52 | 2.73 | Cl p → V d 44%, Cl p → Mn d 12% and Cl p → Fe d 11% |

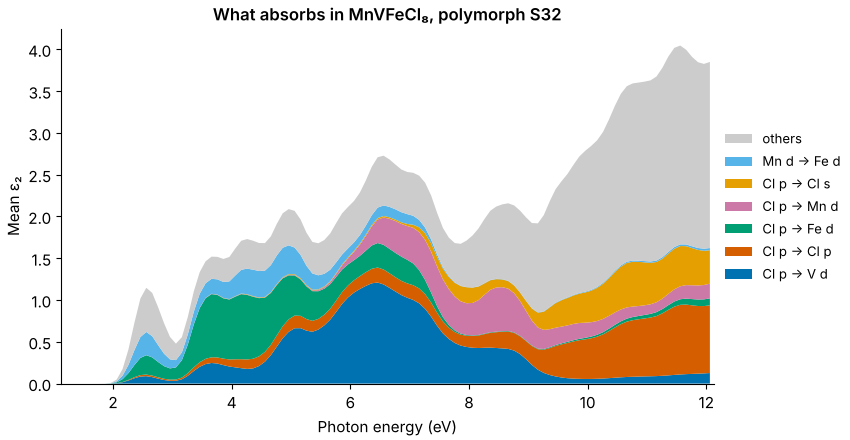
The mean ε₂, moved up by 0.81 eV to HSE06's gap, smoothed by 0.1 eV and split by the shells on which its transitions start and end. The shares are those at the coarser mesh's points, by the states' weights in the atoms' spheres.

#### Energy loss and films

A fast electron loses energy in proportion to −Im(1/ε), which peaks at a plasmon, where ε₁ passes through zero. A peak at which ε₁ stays far from zero comes from transitions between bands, and the main plasmon can lie above the range shown. Local fields, which are left out, move such peaks, and transitions above 30 eV count here only by their static part. The curve is highest near the end of its range, and isn't reliable there, since local fields can damp such a rise strongly and the calculated bands are running out.

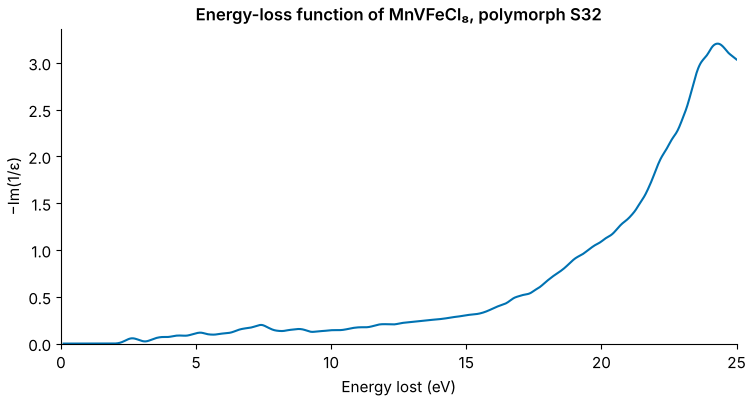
The loss function of the mean permittivity, as fast electrons would see it at small angles, moved up by 0.81 eV to HSE06's gap, smoothed by 0.1 eV.

A free-standing film of thickness d passes the share |(1 − r²) e^(iδ) / (1 − r² e^(2iδ))|² of the light, with r = (√ε − 1)/(√ε + 1) and δ = 2π √ε d/λ. The table gives it in %, for the mean permittivity.

| Wavelength (nm) | 50 nm | 200 nm | 1000 nm |
| --- | --- | --- | --- |
| 193 | 8.9 | 0.0 | 0.0 |
| 248 | 22.7 | 0.4 | 0.0 |
| 355 | 38.6 | 7.4 | 0.0 |
| 405 | 54.2 | 49.7 | 4.7 |
| 486 | 42.9 | 16.8 | 0.0 |
| 589 | 62.0 | 57.9 | 61.8 |
| 656 | 68.0 | 71.8 | 62.5 |
| 1064 | 84.6 | 78.5 | 82.4 |
| 1550 | 92.0 | 64.1 | 65.5 |
| 2500 | 96.7 | 71.8 | 66.3 |

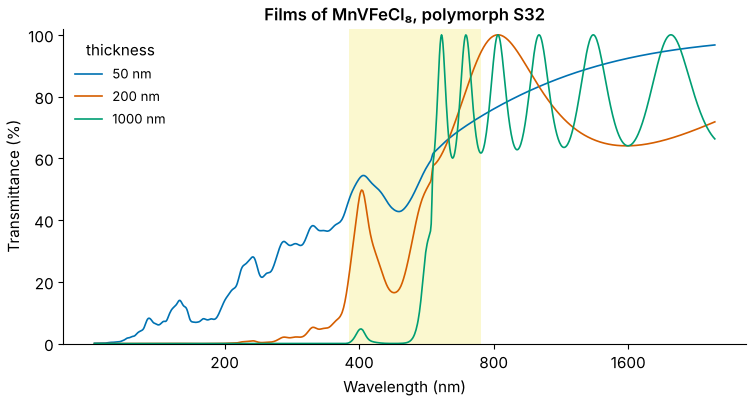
The transmittance of free-standing films of fine grains, with their interference fringes, moved up by 0.81 eV to HSE06's gap. Yellow marks the visible range.

#### Refractive index

Under the gap the principal indices are the roots of the tensor's eigenvalues, and the birefringence is the greatest less the least. The lattice's part, which lowers the index in the infrared, is left out.

| Wavelength (nm) | Least | Middle | Greatest | Mean | Birefringence |
| --- | --- | --- | --- | --- | --- |
| 656 | 1.987 | 2.126 | 2.183 | 2.098 | 0.195 |
| 1064 | 1.935 | 2.040 | 2.075 | 2.016 | 0.141 |
| 1550 | 1.922 | 2.021 | 2.053 | 1.999 | 0.131 |
| 2500 | 1.916 | 2.011 | 2.043 | 1.990 | 0.127 |
| 5000 | 1.913 | 2.007 | 2.038 | 1.986 | 0.125 |

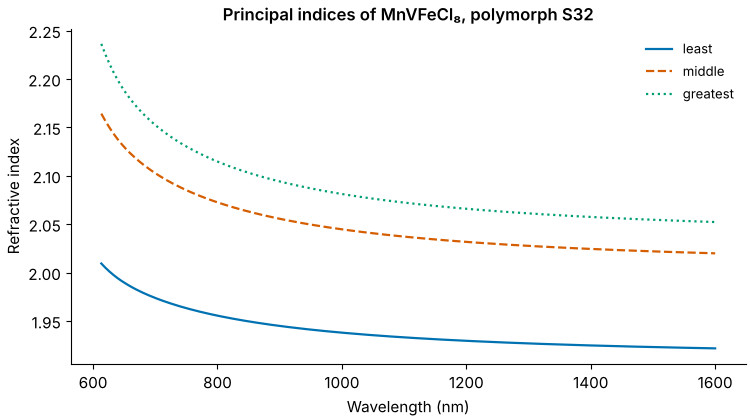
The three principal refractive indices where the crystal doesn't absorb by direct transitions, moved up by 0.81 eV to HSE06's gap. The lattice's part is left out.

Up to 1.59 eV the mean permittivity fits Sellmeier's form n² = 3.1075 + 0.8352 λ²/(λ² − 0.14926), with λ in µm, and misses by 2.5e-04 as a root mean square. From it come the group index, n − λ dn/dλ, and the dispersion of the group velocity, λ³/(2πc²) d²n/dλ². The lattice's part, which turns the dispersion negative in the infrared, is left out.

| Wavelength (nm) | Index | Group index | Dispersion (fs²/mm) |
| --- | --- | --- | --- |
| 1064 | 2.017 | 2.090 | 487 |
| 1550 | 1.999 | 2.029 | 263 |
| 2500 | 1.991 | 2.001 | 144 |

#### As a solar absorber

A film of thickness d with a mirror behind it absorbs the share 1 − exp(−2αd) of each energy in the standard spectrum AM1.5G (ASTM G173, 1000 W/m²), which gives its short-circuit current J. Its dark current is taken as the emission of a perfect absorber with its gap of 2.1113 eV, without spin–orbit coupling, at 300 K: J₀ = 2πq (kT)³ (x² + 2x + 2) exp(−x)/(h³c²) = 6.36e-30 mA/cm², with q the electron's charge and x the gap over kT. So a weak edge lowers the current, and isn't allowed to raise the open-circuit voltage, V = kT ln(J/J₀ + 1)/q. The efficiency is the greatest power on the diode's curve, J × V × the fill factor, over the sunlight's. All the sunlight above the gap would give 12.3 mA/cm² and 20.5%, which is Shockley and Queisser's limit. Defects, reflection and transport are left out.

| Thickness (nm) | J (mA/cm²) | Share of the light above the gap (%) | V (V) | Fill factor | Efficiency (%) |
| --- | --- | --- | --- | --- | --- |
| 50 | 4.28 | 35 | 1.776 | 0.925 | 7.0 |
| 100 | 6.64 | 54 | 1.787 | 0.925 | 11.0 |
| 200 | 8.92 | 73 | 1.795 | 0.925 | 14.8 |
| 500 | 10.80 | 88 | 1.799 | 0.926 | 18.0 |
| 1000 | 11.51 | 94 | 1.801 | 0.926 | 19.2 |
| 2000 | 11.86 | 97 | 1.802 | 0.926 | 19.8 |
| 5000 | 12.01 | 98 | 1.802 | 0.926 | 20.0 |

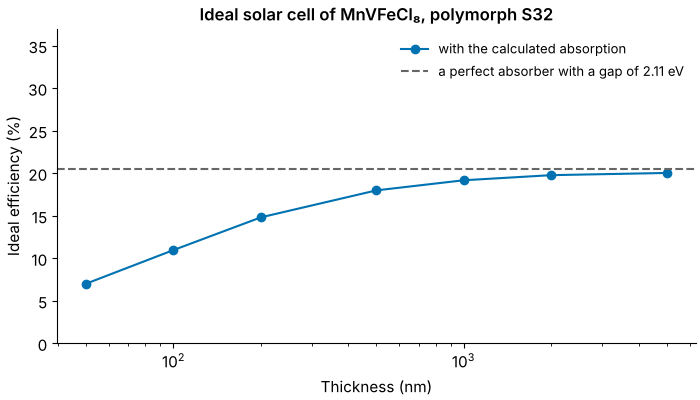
An ideal solar cell's efficiency against the film's thickness, with two passes of the light and a perfect absorber's dark current.

#### Error bars

Each value was found again from the coarser mesh's spectrum, and its error bar is the size of the change. That covers the sampling of the Brillouin zone alone. The last column has each value with r²SCAN+rVV10+U's own gap. Neither covers excitons, local fields or the lattice's motion.

|  | Finer mesh | Coarser mesh | ± | With no shift |
| --- | --- | --- | --- | --- |
| Mean electronic permittivity after the shift | 3.942 | 3.971 | 0.028 | 4.349 |
| Least principal permittivity | 3.657 | 3.674 | 0.017 | 3.973 |
| Greatest principal permittivity | 4.146 | 4.182 | 0.036 | 4.620 |
| Mean index at 1064 nm | 2.0164 | 2.0238 | 0.0074 | 2.1750 |
| Birefringence at 1064 nm without local fields | 0.1405 | 0.1446 | 0.0040 | 0.2236 |
| Energy at which absorption first reaches 1 per µm (eV) | 2.202 | 2.227 | 0.025 | 1.440 |
| Absorption 0.5 eV above the least direct gap (1/µm) | 7.74 | 8.29 | 0.55 | 5.23 |
| Absorption 1 eV above the least direct gap (1/µm) | 2.97 | 3.59 | 0.61 | 2.16 |
| Ideal solar efficiency of a 500 nm film (%) | 17.99 | 17.52 | 0.46 | 29.12 |
| Ideal solar efficiency of a 2 µm film (%) | 19.78 | 19.52 | 0.26 | 32.41 |
| Solar limit of a perfect absorber with the same gap (%) | 20.46 | 20.46 | 0.00 | 33.13 |
| Reflectance at 589 nm (%) | 13.59 | 13.64 | 0.05 | 12.41 |

#### Limits

HSE06's gap rests on a 2×1×1 mesh alone and has no error bar, because on the other mesh the electrons didn't settle.

The shift rests on HSE06. Another hybrid can give another gap, which the error bars don't cover.

Local fields differ between the axes, so they can change the birefringence by far more than its error bar here. A self-consistent response to a field includes them, and this spectrum doesn't.

Gaussians at a few k-points give the absorption just above the edge as separate bumps, and what they spill under the least direct gap is cut from ε₂ but kept in ε₁. So the onset and any thin film's efficiency are rough.

Transitions within an open shell (d–d or f–f), which are weak but can set a crystal's colour, aren't described by independent electrons. Nor are the multiplets and the pull of a hole left in such a shell, so an edge that starts on one is rough.



Further known sources of error: the limited number of empty bands.

